# Simulated properties of BeXe5Cl12, polymorph S17

The nominal charges in BeXe5Cl12 are Be +2, Xe +2 and Cl -1. A structure search gave the polymorphs and their orderings their names. “The learned potential” is the interatomic potential of that search. Our DFT code, like VASP, is a plane-wave DFT code. These logs supplement a report on the compound, whose other calculations supply the inputs that aren't derived here.

S17, an ordered state, as relaxed in r²SCAN+rVV10 with no U, in fractional coordinates:
P1; a 5.200, b 13.790, c 18.287, α 99.5, β 90.4, γ 98.2
Be 0.774 0.525 0.516
Be 0.274 0.524 0.516
Xe 0.074 0.846 0.612
Xe 0.932 0.084 0.137
Xe 0.528 0.083 0.734
Xe 0.037 0.174 0.418
Xe 0.932 0.390 0.121
Xe 0.504 0.483 0.749
Xe 0.488 0.565 0.273
Xe 0.445 0.965 0.284
Xe 0.944 0.973 0.886
Xe 0.394 0.854 0.035
Cl 0.484 0.414 0.527
Cl 0.009 0.489 0.430
Cl 0.039 0.560 0.601
Cl 0.563 0.635 0.503
Cl 0.416 0.046 0.501
Cl 0.691 0.977 0.537
Cl 0.429 0.469 0.976
Cl 0.562 0.587 0.053
Cl 0.606 0.215 0.946
Cl 0.894 0.341 0.823
Cl 0.825 0.770 0.158
Cl 0.599 0.766 0.724
Cl 0.859 0.696 0.896
Cl 0.099 0.699 0.194
Cl 0.188 0.284 0.865
Cl 0.374 0.174 0.025
Cl 0.296 0.748 0.791
Cl 0.068 0.594 0.921
Cl 0.863 0.823 0.372
Cl 0.164 0.762 0.402
Cl 0.140 0.219 0.646
Cl 0.857 0.290 0.617
Cl 0.387 0.248 0.241
Cl 0.655 0.323 0.316
Be has 4 Cl at 2.02–2.03 Å; Cl–Cl contacts of 1.99–2.01 Å.
By those neighbours, the Be polyhedra share edges with one another and form chains; no two Xe share an anion. All the bonds between cations and anions together form isolated groups and chains.

A calculation below may use another cell or other axes, or relax the structure again.

## Charges and bonding of BeXe5Cl12 in polymorph S17

It is one ordered structure, in space group P1.

Bader's analysis divides space at the surfaces across which the electron density has no gradient, so that each nucleus has a basin. The basins were found in the density of all electrons, rebuilt from the projector-augmented waves, with the weights of Yu and Trinkle in critic2. The smooth valence density was then added up in them, since a grid can't resolve the cusps at the nuclei.

The cell has 36 atoms, and these vectors in Å, which fix the axes x, y and z and all fractional coordinates: a₁ = (5.2003, 0.0018, -0.0040); a₂ = (-1.9681, 13.6486, 0.0061); a₃ = (-0.0974, -3.0784, 18.0257). The density is that of r²SCAN+rVV10 in VASP at 600 eV, on a 4×2×1 mesh of k-points, and is tabulated on a grid of 80×200×270 points.

```
       N       E                     dE             d eps       ncg     rms          rms(c)
DAV:   1    -0.393548699873E+03   -0.39355E+03   -0.62987E+00  2008   0.813E+00    0.393E+00
DAV:   2    -0.393522688676E+03    0.26011E-01   -0.20121E-01  2304   0.115E+00    0.240E+00
DAV:   3    -0.393517432965E+03    0.52557E-02   -0.75481E-02  2256   0.672E-01    0.490E-01
DAV:   4    -0.393518093511E+03   -0.66055E-03   -0.10453E-02  2256   0.268E-01    0.181E-01
DAV:   5    -0.393517801398E+03    0.29211E-03   -0.11421E-03  2296   0.862E-02    0.108E-01
DAV:   6    -0.393517709770E+03    0.91629E-04   -0.27655E-04  2288   0.534E-02    0.282E-02
DAV:   7    -0.393517696631E+03    0.13139E-04   -0.12144E-04  2208   0.313E-02    0.187E-02
DAV:   8    -0.393517686824E+03    0.98065E-05   -0.39237E-05  1856   0.179E-02
   1 F= -.39351769E+03 E0= -.39351769E+03  d E =-.405856E-15
```

This is critic2's table, with the atoms in order of atomic number. Volumes are in bohr³, each of 0.14818 Å³. The last column has the valence electrons in each basin, and the columns cp, ncp and mult, which label the sites, aren't used. Nor are Pop and Lap, the sums of the whole density and its Laplacian, which the cusps spoil.

```
* Integrated atomic properties
# Integrable properties 1 to 4
# Id   cp   ncp   Name  Z   mult     Volume            Pop             Lap          electrons
  1    1    1      Be   4   --   1.26876990E+01  2.29398193E+00  5.49494803E-02  2.99820009E-01
  2    2    2      Be   4   --   1.26734772E+01  2.28943085E+00 -8.09212477E-02  2.99918302E-01
  3    3    3      Cl   17  --   2.24090323E+02  1.75347592E+01 -6.85492028E-01  7.84770319E+00
  4    4    4      Cl   17  --   2.27514984E+02  1.83118517E+01 -9.87097227E-01  7.84382159E+00
  5    5    5      Cl   17  --   2.25890018E+02  1.83356530E+01 -2.29215780E-01  7.85310267E+00
  6    6    6      Cl   17  --   2.27910357E+02  1.98416538E+01  9.76333266E-01  7.85015340E+00
  7    7    7      Cl   17  --   2.06493280E+02  1.72687805E+01 -2.67770749E-01  7.04098524E+00
  8    8    8      Cl   17  --   2.04222225E+02  1.70066960E+01  3.53399640E-01  7.04246661E+00
  9    9    9      Cl   17  --   1.96225184E+02  1.64897465E+01 -2.66265226E-01  7.01272153E+00
  10   10   10     Cl   17  --   2.00521914E+02  1.67862134E+01 -6.30868544E-01  7.01833609E+00
  11   11   11     Cl   17  --   1.94844411E+02  1.67316069E+01 -5.53894907E-02  7.00015540E+00
  12   12   12     Cl   17  --   1.92632323E+02  1.66814005E+01  6.39932559E-02  7.02880802E+00
  13   13   13     Cl   17  --   2.01876448E+02  1.75917041E+01  1.39474358E-01  7.02345333E+00
  14   14   14     Cl   17  --   2.12421590E+02  1.68780454E+01  5.80598468E-01  7.05013507E+00
  15   15   15     Cl   17  --   1.99625908E+02  1.69702215E+01  3.11963946E-01  7.03268907E+00
  16   16   16     Cl   17  --   2.01367973E+02  1.70297853E+01  2.19920817E-01  7.01117877E+00
  17   17   17     Cl   17  --   1.91279368E+02  1.69193524E+01  1.06710239E-01  7.01085397E+00
  18   18   18     Cl   17  --   2.13572237E+02  1.88046554E+01  1.82817453E+00  7.01957289E+00
  19   19   19     Cl   17  --   2.12901526E+02  1.65323541E+01  2.85293204E-02  7.02217920E+00
  20   20   20     Cl   17  --   2.00515302E+02  1.67655771E+01 -3.39319900E-02  6.99422641E+00
  21   21   21     Cl   17  --   2.07521000E+02  1.65983265E+01 -8.30259848E-01  7.00952404E+00
  22   22   22     Cl   17  --   2.09033867E+02  1.65947062E+01 -2.06359247E-01  7.01950129E+00
  23   23   23     Cl   17  --   2.06784006E+02  1.67229942E+01 -1.05578689E-01  7.01572675E+00
  24   24   24     Cl   17  --   2.08375529E+02  1.66311091E+01  2.21815122E-02  7.02663608E+00
  25   25   25     Cl   17  --   2.17446226E+02  1.71828471E+01  9.51568275E-02  7.03308265E+00
  26   26   26     Cl   17  --   2.21646314E+02  1.64540290E+01  4.98320375E-01  7.02639997E+00
  27   27   27     Xe   54  --   3.34145024E+02  5.25688532E+01  6.16990805E-01  7.92299410E+00
  28   28   28     Xe   54  --   3.55116155E+02  5.28064832E+01 -3.48306207E-01  7.93282429E+00
  29   29   29     Xe   54  --   3.62173627E+02  5.20911808E+01 -7.22286124E-01  7.96196435E+00
  30   30   30     Xe   54  --   3.62480249E+02  5.40073670E+01  1.78510839E+00  7.94842363E+00
  31   31   31     Xe   54  --   3.72546496E+02  5.23407505E+01 -2.87253699E-01  7.98047810E+00
  32   32   32     Xe   54  --   3.47572834E+02  5.16676579E+01  5.93487912E-01  7.94713303E+00
  33   33   33     Xe   54  --   3.54306677E+02  5.29603828E+01 -1.27849557E+00  7.94985739E+00
  34   34   34     Xe   54  --   3.65949555E+02  5.20667725E+01  3.77981039E-01  7.97095987E+00
  35   35   35     Xe   54  --   3.84148481E+02  5.20045186E+01 -7.78225454E-01  7.98236178E+00
  36   36   36     Xe   54  --   3.66247030E+02  5.19133564E+01 -8.59557057E-01  7.96985048E+00
------------------------------------------------------------------------------------------------
  Sum                            8.63475962E+03  9.41674805E+02 -3.43114426E-12  2.51999999E+02
```

critic2 took 26.2 s, reading the grids included, with 16 threads (AMD EPYC).

The basins hold 252.000 of the cell's 252 valence electrons, and fill 1279.54 of its 1279.54 Å³. An atom's charge is the valence count that the calculation gives it, less the electrons N in its basin. Its radius is that of a sphere of the basin's volume.

| Site | Atoms | Fractional position | Valence | N | Charge (e) | Volume (Å³) | Radius (Å) |
| --- | --- | --- | --- | --- | --- | --- | --- |
| Be1 | 1 | 0.774 0.525 0.516 | 2 | 0.300 | +1.700 | 1.88 | 0.77 |
| Be2 | 1 | 0.274 0.524 0.516 | 2 | 0.300 | +1.700 | 1.88 | 0.77 |
| Xe1 | 1 | 0.074 0.846 0.612 | 8 | 7.923 | +0.077 | 49.52 | 2.28 |
| Xe2 | 1 | 0.932 0.084 0.137 | 8 | 7.933 | +0.067 | 52.62 | 2.32 |
| Xe3 | 1 | 0.528 0.083 0.734 | 8 | 7.962 | +0.038 | 53.67 | 2.34 |
| Xe4 | 1 | 0.037 0.174 0.418 | 8 | 7.948 | +0.052 | 53.71 | 2.34 |
| Xe5 | 1 | 0.932 0.390 0.121 | 8 | 7.981 | +0.019 | 55.21 | 2.36 |
| Xe6 | 1 | 0.504 0.483 0.749 | 8 | 7.947 | +0.053 | 51.51 | 2.31 |
| Xe7 | 1 | 0.488 0.565 0.273 | 8 | 7.950 | +0.050 | 52.50 | 2.32 |
| Xe8 | 1 | 0.445 0.965 0.284 | 8 | 7.971 | +0.029 | 54.23 | 2.35 |
| Xe9 | 1 | 0.944 0.973 0.886 | 8 | 7.982 | +0.018 | 56.92 | 2.39 |
| Xe10 | 1 | 0.394 0.854 0.035 | 8 | 7.970 | +0.030 | 54.27 | 2.35 |
| Cl1 | 1 | 0.484 0.414 0.527 | 7 | 7.848 | -0.848 | 33.21 | 1.99 |
| Cl2 | 1 | 0.009 0.489 0.430 | 7 | 7.844 | -0.844 | 33.71 | 2.00 |
| Cl3 | 1 | 0.039 0.560 0.601 | 7 | 7.853 | -0.853 | 33.47 | 2.00 |
| Cl4 | 1 | 0.563 0.635 0.503 | 7 | 7.850 | -0.850 | 33.77 | 2.01 |
| Cl5 | 1 | 0.416 0.046 0.501 | 7 | 7.041 | -0.041 | 30.60 | 1.94 |
| Cl6 | 1 | 0.691 0.977 0.537 | 7 | 7.043 | -0.043 | 30.26 | 1.93 |
| Cl7 | 1 | 0.429 0.469 0.976 | 7 | 7.013 | -0.013 | 29.08 | 1.91 |
| Cl8 | 1 | 0.562 0.587 0.053 | 7 | 7.018 | -0.018 | 29.71 | 1.92 |
| Cl9 | 1 | 0.606 0.215 0.946 | 7 | 7.000 | 0.000 | 28.87 | 1.90 |
| Cl10 | 1 | 0.894 0.341 0.823 | 7 | 7.029 | -0.029 | 28.55 | 1.90 |
| Cl11 | 1 | 0.825 0.770 0.158 | 7 | 7.024 | -0.024 | 29.91 | 1.93 |
| Cl12 | 1 | 0.599 0.766 0.724 | 7 | 7.050 | -0.050 | 31.48 | 1.96 |
| Cl13 | 1 | 0.859 0.696 0.896 | 7 | 7.033 | -0.033 | 29.58 | 1.92 |
| Cl14 | 1 | 0.099 0.699 0.194 | 7 | 7.011 | -0.011 | 29.84 | 1.92 |
| Cl15 | 1 | 0.188 0.284 0.865 | 7 | 7.011 | -0.011 | 28.34 | 1.89 |
| Cl16 | 1 | 0.374 0.174 0.025 | 7 | 7.020 | -0.020 | 31.65 | 1.96 |
| Cl17 | 1 | 0.296 0.748 0.791 | 7 | 7.022 | -0.022 | 31.55 | 1.96 |
| Cl18 | 1 | 0.068 0.594 0.921 | 7 | 6.994 | +0.006 | 29.71 | 1.92 |
| Cl19 | 1 | 0.863 0.823 0.372 | 7 | 7.010 | -0.010 | 30.75 | 1.94 |
| Cl20 | 1 | 0.164 0.762 0.402 | 7 | 7.019 | -0.019 | 30.98 | 1.95 |
| Cl21 | 1 | 0.140 0.219 0.646 | 7 | 7.016 | -0.016 | 30.64 | 1.94 |
| Cl22 | 1 | 0.857 0.290 0.617 | 7 | 7.027 | -0.027 | 30.88 | 1.95 |
| Cl23 | 1 | 0.387 0.248 0.241 | 7 | 7.033 | -0.033 | 32.22 | 1.97 |
| Cl24 | 1 | 0.655 0.323 0.316 | 7 | 7.026 | -0.026 | 32.84 | 1.99 |

For an error bar the charges were found again in r²SCAN with lighter settings: 500 eV, a 2×1×1 mesh, a grid of 64×180×216 points and no rVV10.

```
* Integrated atomic properties
# Integrable properties 1 to 4
# Id   cp   ncp   Name  Z   mult     Volume            Pop             Lap          electrons
  1    1    1      Be   4   --   1.27558527E+01  2.28482772E+00 -4.75506366E-02  3.02651231E-01
  2    2    2      Be   4   --   1.27436061E+01  2.28489409E+00  1.82384086E-02  3.02748383E-01
  3    3    3      Cl   17  --   2.24323868E+02  1.78473515E+01 -4.36421923E-01  7.84796291E+00
  4    4    4      Cl   17  --   2.27036287E+02  1.78950819E+01  6.23673958E-01  7.84081228E+00
  5    5    5      Cl   17  --   2.25532832E+02  1.75564504E+01  2.62854710E-02  7.84989072E+00
  6    6    6      Cl   17  --   2.28226314E+02  1.76958710E+01  1.11483242E-01  7.85037110E+00
  7    7    7      Cl   17  --   2.06246424E+02  1.65588717E+01 -4.80045059E-01  7.04066805E+00
  8    8    8      Cl   17  --   2.04146520E+02  1.75335827E+01  3.20512385E-01  7.04210157E+00
  9    9    9      Cl   17  --   1.96498380E+02  1.63421758E+01  3.89849798E-01  7.01335661E+00
  10   10   10     Cl   17  --   2.00329948E+02  1.64811528E+01  1.30393131E+00  7.01797270E+00
  11   11   11     Cl   17  --   1.94538469E+02  1.68093844E+01  1.36201276E-01  6.99835417E+00
  12   12   12     Cl   17  --   1.92595665E+02  1.70673388E+01 -4.41423066E-02  7.02862836E+00
  13   13   13     Cl   17  --   2.01875576E+02  1.67578419E+01  5.56520237E-01  7.02349692E+00
  14   14   14     Cl   17  --   2.12251708E+02  1.64654376E+01  6.25618300E-01  7.04975081E+00
  15   15   15     Cl   17  --   1.99566615E+02  1.64594613E+01  1.11049359E-01  7.03244254E+00
  16   16   16     Cl   17  --   2.01266889E+02  1.69133003E+01 -4.39069552E-01  7.01051553E+00
  17   17   17     Cl   17  --   1.91257179E+02  1.92495534E+01 -4.98847355E-01  7.01122338E+00
  18   18   18     Cl   17  --   2.13560203E+02  1.64125730E+01  7.43676366E-01  7.01900193E+00
  19   19   19     Cl   17  --   2.12540315E+02  1.74201565E+01 -3.59860798E-01  7.02167364E+00
  20   20   20     Cl   17  --   2.00578116E+02  1.73255756E+01 -3.93562593E-01  6.99405106E+00
  21   21   21     Cl   17  --   2.07363855E+02  1.70057145E+01 -5.73949052E-01  7.00903522E+00
  22   22   22     Cl   17  --   2.09063154E+02  1.67038106E+01  1.13818566E-01  7.01927433E+00
  23   23   23     Cl   17  --   2.06643834E+02  1.63953554E+01 -7.50898244E-02  7.01533293E+00
  24   24   24     Cl   17  --   2.08581070E+02  1.79178047E+01  4.36872146E-01  7.02682313E+00
  25   25   25     Cl   17  --   2.17359767E+02  1.73238398E+01  2.28047231E-01  7.03247540E+00
  26   26   26     Cl   17  --   2.21528518E+02  1.74695264E+01  6.64580581E-01  7.02538380E+00
  27   27   27     Xe   54  --   3.34371868E+02  5.15028710E+01  9.22470605E-02  7.92371179E+00
  28   28   28     Xe   54  --   3.55146319E+02  5.07942708E+01 -6.48172715E-01  7.93241047E+00
  29   29   29     Xe   54  --   3.62363706E+02  5.20044877E+01 -1.13108953E+00  7.96270621E+00
  30   30   30     Xe   54  --   3.62758064E+02  5.15301599E+01 -4.09581180E-01  7.94947755E+00
  31   31   31     Xe   54  --   3.72790137E+02  5.28520995E+01 -7.07781891E-01  7.98213508E+00
  32   32   32     Xe   54  --   3.47769846E+02  5.35137859E+01  1.03812760E+00  7.94884382E+00
  33   33   33     Xe   54  --   3.54344315E+02  5.30867683E+01 -7.32403975E-01  7.95049478E+00
  34   34   34     Xe   54  --   3.66127931E+02  5.05239836E+01  3.80824612E-01  7.97120282E+00
  35   35   35     Xe   54  --   3.84548457E+02  5.08562367E+01  3.68445911E-01  7.98299971E+00
  36   36   36     Xe   54  --   3.66128010E+02  5.19342691E+01 -1.31243542E+00  7.97001903E+00
------------------------------------------------------------------------------------------------
  Sum                            8.63475962E+03  9.34775866E+02 -2.95696800E-12  2.52000000E+02
```

critic2 took 5.3 s, reading the grids included, with 16 threads (AMD EPYC).

Then they were found with those settings in the hybrid HSE06.

```
       N       E                     dE             d eps       ncg     rms          rms(c)
DAV:   1    -0.796884666164E+02   -0.79688E+02   -0.59789E+00   608   0.876E+00    0.665E+00
DAV:   2    -0.797297279973E+02   -0.41261E-01   -0.22745E-01   632   0.133E+00    0.547E+00
DAV:   3    -0.797235855818E+02    0.61424E-02   -0.85153E-03   672   0.271E-01    0.420E+00
DAV:   4    -0.797197825565E+02    0.38030E-02   -0.28974E-03   536   0.124E-01    0.315E+00
DAV:   5    -0.797180541543E+02    0.17284E-02   -0.14331E-03   392   0.888E-02    0.236E+00
DAV:   6    -0.797172744907E+02    0.77966E-03   -0.74995E-04   336   0.650E-02    0.175E+00
DAV:   7    -0.797169314526E+02    0.34304E-03   -0.34811E-04   336   0.456E-02    0.130E+00
DAV:   8    -0.797167802242E+02    0.15123E-03   -0.16982E-04   336   0.348E-02    0.972E-01
DAV:   9    -0.797167163012E+02    0.63923E-04   -0.93143E-05   336   0.273E-02    0.723E-01
DAV:  10    -0.797166921071E+02    0.24194E-04   -0.54225E-05   336   0.222E-02    0.537E-01
DAV:  11    -0.797166860785E+02    0.60285E-05   -0.30779E-05   336   0.175E-02    0.398E-01
DAV:  12    -0.797166869681E+02   -0.88957E-06   -0.18814E-05   336   0.144E-02    0.295E-01
DAV:  13    -0.797166900558E+02   -0.30877E-05   -0.11429E-05   328   0.116E-02    0.218E-01
DAV:  14    -0.797166932918E+02   -0.32359E-05   -0.74071E-06   312   0.957E-03
   1 F= -.79716693E+02 E0= -.79716693E+02  d E =-.908918E-11
```

```
* Integrated atomic properties
# Integrable properties 1 to 4
# Id   cp   ncp   Name  Z   mult     Volume            Pop             Lap          electrons
  1    1    1      Be   4   --   1.32165020E+01  2.30144476E+00 -4.51134439E-02  3.18791995E-01
  2    2    2      Be   4   --   1.32037353E+01  2.30149555E+00  1.73396993E-02  3.18873659E-01
  3    3    3      Cl   17  --   2.24151885E+02  1.78404370E+01 -4.40412500E-01  7.83998325E+00
  4    4    4      Cl   17  --   2.26893105E+02  1.78888883E+01  6.25078958E-01  7.83363736E+00
  5    5    5      Cl   17  --   2.25355645E+02  1.75483339E+01  5.36731408E-02  7.84103953E+00
  6    6    6      Cl   17  --   2.28095180E+02  1.76884658E+01  7.82393354E-02  7.84224578E+00
  7    7    7      Cl   17  --   2.06073254E+02  1.65533627E+01 -4.78264185E-01  7.03535239E+00
  8    8    8      Cl   17  --   2.03958149E+02  1.75281134E+01  3.30628052E-01  7.03690826E+00
  9    9    9      Cl   17  --   1.96560293E+02  1.63432603E+01  3.87292126E-01  7.01401012E+00
  10   10   10     Cl   17  --   2.00083231E+02  1.64752484E+01  1.30632740E+00  7.01151294E+00
  11   11   11     Cl   17  --   1.94728258E+02  1.68134128E+01  1.56725089E-01  7.00280573E+00
  12   12   12     Cl   17  --   1.92509742E+02  1.70637114E+01 -5.74458766E-02  7.02534020E+00
  13   13   13     Cl   17  --   2.01956142E+02  1.67583739E+01  5.67258230E-01  7.02408937E+00
  14   14   14     Cl   17  --   2.12067062E+02  1.64592416E+01  6.94226573E-01  7.04393717E+00
  15   15   15     Cl   17  --   1.99601908E+02  1.64597222E+01  1.44975749E-01  7.03232743E+00
  16   16   16     Cl   17  --   2.01236393E+02  1.69099836E+01 -4.22356403E-01  7.00728133E+00
  17   17   17     Cl   17  --   1.91194787E+02  1.92473734E+01 -5.09549249E-01  7.00946679E+00
  18   18   18     Cl   17  --   2.13567550E+02  1.64094503E+01  7.86840844E-01  7.01638404E+00
  19   19   19     Cl   17  --   2.12347139E+02  1.74144339E+01 -3.68045569E-01  7.01624763E+00
  20   20   20     Cl   17  --   2.00427130E+02  1.73214771E+01 -4.12987224E-01  6.98960882E+00
  21   21   21     Cl   17  --   2.07375531E+02  1.70036314E+01 -5.02205173E-01  7.00741578E+00
  22   22   22     Cl   17  --   2.09087524E+02  1.67020460E+01  1.21006309E-01  7.01797305E+00
  23   23   23     Cl   17  --   2.06586714E+02  1.63924112E+01 -6.79550914E-02  7.01253285E+00
  24   24   24     Cl   17  --   2.08534964E+02  1.79149682E+01  4.44631233E-01  7.02408140E+00
  25   25   25     Cl   17  --   2.17283258E+02  1.73195463E+01  2.39648769E-01  7.02853466E+00
  26   26   26     Cl   17  --   2.21501179E+02  1.74666511E+01  6.60339863E-01  7.02274350E+00
  27   27   27     Xe   54  --   3.34493259E+02  5.15123775E+01  7.81870629E-02  7.93292262E+00
  28   28   28     Xe   54  --   3.55521138E+02  5.08041800E+01 -6.52959947E-01  7.94308435E+00
  29   29   29     Xe   54  --   3.62468589E+02  5.20090938E+01 -1.14949024E+00  7.96781439E+00
  30   30   30     Xe   54  --   3.62801596E+02  5.15360492E+01 -4.72381272E-01  7.95498384E+00
  31   31   31     Xe   54  --   3.72654354E+02  5.28527474E+01 -7.09030702E-01  7.98204093E+00
  32   32   32     Xe   54  --   3.47892481E+02  5.35198011E+01  9.46959402E-01  7.95451121E+00
  33   33   33     Xe   54  --   3.54452858E+02  5.30935152E+01 -7.20626681E-01  7.95659591E+00
  34   34   34     Xe   54  --   3.66157718E+02  5.05272593E+01  3.79970097E-01  7.97543310E+00
  35   35   35     Xe   54  --   3.84553591E+02  5.08576805E+01  3.39770473E-01  7.98542768E+00
  36   36   36     Xe   54  --   3.66167772E+02  5.19378492E+01 -1.35029485E+00  7.97406089E+00
------------------------------------------------------------------------------------------------
  Sum                            8.63475962E+03  9.34776038E+02  7.23754390E-12  2.52000000E+02
```

The error bar is the root of the sum of the squares of the two changes in each element's mean. It covers the settings and the choice between these two functionals, and not the choice of how to divide space.

| Element | First run (e) | Lighter settings (e) | HSE06 (e) | ± |
| --- | --- | --- | --- | --- |
| Be | +1.700 | +1.697 | +1.681 | 0.016 |
| Xe | +0.043 | +0.043 | +0.037 | 0.005 |
| Cl | -0.160 | -0.159 | -0.156 | 0.004 |

Hirshfeld's rule divides space otherwise. It shares the density at each point among the atoms in proportion to their free, neutral densities, and usually gives smaller charges. Here it was applied to the smooth valence density of the first run.

```
* Integrated atomic properties
# Integrable properties 1 to 4
# Id   cp   ncp   Name  Z   mult     Volume            Pop             Lap          electrons
  1    1    1      Be   4   --   1.05901103E+02  3.86887039E+00  2.51905996E+00  1.87950032E+00
  2    2    2      Be   4   --   1.07123874E+02  3.86360092E+00  2.51940862E+00  1.87894909E+00
  3    3    3      Cl   17  --   1.81514946E+02  1.67551564E+01 -1.22726511E+00  7.06555081E+00
  4    4    4      Cl   17  --   1.84239008E+02  1.75371577E+01 -1.24273982E+00  7.06666919E+00
  5    5    5      Cl   17  --   1.84663874E+02  1.75521923E+01 -1.23905300E+00  7.06697940E+00
  6    6    6      Cl   17  --   1.83929527E+02  1.90645028E+01 -1.26389649E+00  7.07053577E+00
  7    7    7      Cl   17  --   2.03812215E+02  1.72633586E+01 -5.34866909E-02  7.03516450E+00
  8    8    8      Cl   17  --   2.01823029E+02  1.70011417E+01 -5.29906258E-02  7.03647917E+00
  9    9    9      Cl   17  --   1.95309571E+02  1.64819163E+01 -2.48067077E-02  7.00480930E+00
  10   10   10     Cl   17  --   1.99801800E+02  1.67947057E+01 -3.58152926E-03  7.02671532E+00
  11   11   11     Cl   17  --   1.95555374E+02  1.67190050E+01 -2.62730913E-02  6.98746375E+00
  12   12   12     Cl   17  --   1.91873771E+02  1.66694167E+01 -5.77168137E-02  7.01655072E+00
  13   13   13     Cl   17  --   2.00285653E+02  1.75720057E+01 -7.85192852E-02  7.00354344E+00
  14   14   14     Cl   17  --   2.07793646E+02  1.68634030E+01 -7.47914012E-02  7.03515387E+00
  15   15   15     Cl   17  --   1.98914348E+02  1.69439307E+01 -7.37523774E-02  7.00624251E+00
  16   16   16     Cl   17  --   2.00019433E+02  1.70322435E+01 -3.61136954E-02  7.01330560E+00
  17   17   17     Cl   17  --   1.89111937E+02  1.69164167E+01 -3.03170008E-02  7.00784350E+00
  18   18   18     Cl   17  --   2.11051099E+02  1.88047948E+01 -6.39050766E-02  7.01933523E+00
  19   19   19     Cl   17  --   2.08719045E+02  1.65372122E+01 -8.16525097E-03  7.02692924E+00
  20   20   20     Cl   17  --   1.99725517E+02  1.67863943E+01  2.88940775E-02  7.01497274E+00
  21   21   21     Cl   17  --   2.06884323E+02  1.65982120E+01 -2.81087473E-02  7.00924554E+00
  22   22   22     Cl   17  --   2.05629670E+02  1.65808011E+01 -5.51040349E-02  7.00550082E+00
  23   23   23     Cl   17  --   2.05664606E+02  1.67242046E+01 -3.12669640E-02  7.01670717E+00
  24   24   24     Cl   17  --   2.04012771E+02  1.66161931E+01 -5.48689915E-02  7.01163886E+00
  25   25   25     Cl   17  --   2.15353613E+02  1.71791694E+01 -6.03708909E-02  7.02905481E+00
  26   26   26     Cl   17  --   2.17316071E+02  1.64437458E+01 -4.68736934E-02  7.01597680E+00
  27   27   27     Xe   54  --   3.37703848E+02  5.25749567E+01  9.62286684E-02  7.92996749E+00
  28   28   28     Xe   54  --   3.58827203E+02  5.28082903E+01  5.28977728E-02  7.93522277E+00
  29   29   29     Xe   54  --   3.65054112E+02  5.21012765E+01  7.84447831E-02  7.97244102E+00
  30   30   30     Xe   54  --   3.65009250E+02  5.40162077E+01  8.84731475E-02  7.95782514E+00
  31   31   31     Xe   54  --   3.75741681E+02  5.23546146E+01  8.78018774E-02  7.99458407E+00
  32   32   32     Xe   54  --   3.48956544E+02  5.16750757E+01  9.62107556E-02  7.95516406E+00
  33   33   33     Xe   54  --   3.55433487E+02  5.29661823E+01  7.96007101E-02  7.95619967E+00
  34   34   34     Xe   54  --   3.67720132E+02  5.20742173E+01  6.38316172E-02  7.97870168E+00
  35   35   35     Xe   54  --   3.85808209E+02  5.20137202E+01  5.91946464E-02  7.99176977E+00
  36   36   36     Xe   54  --   3.68475326E+02  5.19205117E+01  6.39206463E-02  7.97730545E+00
------------------------------------------------------------------------------------------------
  Sum                            8.63475962E+03  9.41674805E+02 -2.38761788E-11  2.51999999E+02
```

critic2 took 17.9 s, reading the grids included, with 16 threads (AMD EPYC).

| Element | Valence | Mean N | Hirshfeld charge (e) | Bader charge (e) |
| --- | --- | --- | --- | --- |
| Be | 2 | 1.879 | +0.121 | +1.700 |
| Xe | 8 | 7.965 | +0.035 | +0.043 |
| Cl | 7 | 7.025 | -0.025 | -0.160 |

The nominal charges are oxidation states that were assumed with the composition, and not calculated, so they need not be this structure's. Against them the mean Bader charges are Be +1.70 for +2 (85%), Xe +0.04 for +2 (2%) and Cl -0.16 for -1 (16%).

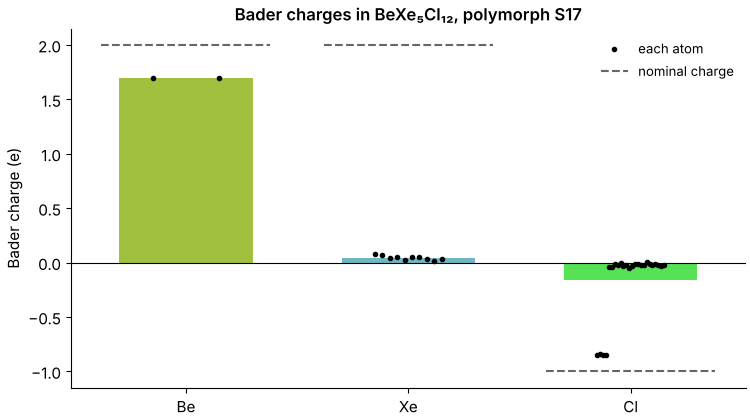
The Bader charge of each atom (dots) and each element's mean (bars), with the assumed nominal charges (dashed).

Neighbours are pairs with no third atom in the sphere that they span, and within 1.2 times either atom's nearest distance, with each distance scaled by the two covalent radii. A contact with under a fifth of the density of the densest one between the same elements is left out, as is one whose line dips twice. Along each pair's straight line the density of all electrons was interpolated, and its least value found. That lies close to the bond critical point of an unbent bond. It is low where closed shells touch, and higher where electrons are shared. Its place divides the distance into two radii.

| Pair | Distance (Å) | In the cell | Least density (e/Å³) | First radius (Å) | Second radius (Å) |
| --- | --- | --- | --- | --- | --- |
| Cl19–Cl20 | 1.994 | 1 | 1.117 | 1.00 | 1.00 |
| Cl21–Cl22 | 1.997 | 1 | 1.110 | 1.00 | 1.00 |
| Cl23–Cl24 | 1.998 | 1 | 1.107 | 1.00 | 1.00 |
| Cl16–Cl9 | 1.999 | 1 | 1.107 | 1.00 | 1.00 |
| Cl11–Cl14 | 2.002 | 1 | 1.100 | 1.00 | 1.00 |
| Cl13–Cl18 | 2.005 | 1 | 1.093 | 1.00 | 1.00 |
| Cl5–Cl6 | 2.006 | 1 | 1.089 | 1.00 | 1.00 |
| Cl7–Cl8 | 2.010 | 1 | 1.085 | 1.00 | 1.00 |
| Cl12–Cl17 | 2.010 | 1 | 1.083 | 1.00 | 1.00 |
| Cl10–Cl15 | 2.014 | 1 | 1.074 | 1.01 | 1.01 |
| Be2–Cl3 | 2.023 | 1 | 0.379 | 0.61 | 1.42 |
| Be1–Cl3 | 2.025 | 1 | 0.377 | 0.61 | 1.42 |
| Be2–Cl1 | 2.028 | 1 | 0.371 | 0.61 | 1.42 |
| Be1–Cl1 | 2.031 | 1 | 0.370 | 0.61 | 1.42 |
| Be2–Cl4 | 2.031 | 1 | 0.370 | 0.61 | 1.42 |
| Be1–Cl2 | 2.033 | 1 | 0.367 | 0.61 | 1.42 |
| Be1–Cl4 | 2.034 | 1 | 0.367 | 0.61 | 1.42 |
| Be2–Cl2 | 2.034 | 1 | 0.365 | 0.61 | 1.42 |
| Xe1–Cl6 | 3.300 | 1 | 0.096 | 1.81 | 1.48 |
| Xe4–Cl5 | 3.324 | 1 | 0.091 | 1.83 | 1.50 |
| Xe2–Cl16 | 3.331 | 1 | 0.089 | 1.83 | 1.50 |
| Xe2–Cl23 | 3.363 | 1 | 0.084 | 1.82 | 1.55 |
| Xe1–Cl12 | 3.390 | 1 | 0.080 | 1.83 | 1.56 |
| Xe7–Cl14 | 3.391 | 1 | 0.080 | 1.87 | 1.53 |
| Xe6–Cl10 | 3.427 | 1 | 0.075 | 1.88 | 1.54 |
| Xe3–Cl21 | 3.494 | 1 | 0.065 | 1.92 | 1.57 |
| Xe10–Cl11 | 3.603 | 1 | 0.054 | 1.95 | 1.66 |
| Xe8–Cl19 | 3.660 | 1 | 0.046 | 2.01 | 1.65 |
| Xe4–Cl24 | 3.747 | 1 | 0.047 | 1.99 | 1.76 |
| Xe7–Cl24 | 3.774 | 1 | 0.046 | 1.96 | 1.81 |
| Xe1–Cl12 | 3.792 | 1 | 0.044 | 1.97 | 1.82 |
| Xe3–Cl6 | 3.810 | 1 | 0.043 | 1.98 | 1.83 |
| Xe9–Cl13 | 3.819 | 1 | 0.039 | 2.02 | 1.79 |
| Xe1–Cl6 | 3.832 | 1 | 0.041 | 1.99 | 1.84 |
| Xe7–Cl14 | 3.852 | 1 | 0.039 | 2.04 | 1.81 |
| Xe6–Cl10 | 3.862 | 1 | 0.038 | 2.05 | 1.82 |
| Xe8–Cl19 | 3.873 | 1 | 0.038 | 2.05 | 1.82 |
| Xe3–Cl10 | 3.876 | 1 | 0.039 | 2.02 | 1.86 |
| Xe9–Cl16 | 3.876 | 1 | 0.038 | 2.02 | 1.86 |
| Xe7–Cl20 | 3.878 | 1 | 0.037 | 2.06 | 1.82 |
| Xe1–Cl20 | 3.880 | 1 | 0.038 | 2.02 | 1.86 |
| Xe6–Cl13 | 3.882 | 1 | 0.037 | 2.02 | 1.86 |
| Xe10–Cl11 | 3.888 | 1 | 0.037 | 2.06 | 1.83 |
| Xe1–Cl3 | 3.890 | 1 | 0.037 | 2.02 | 1.87 |
| Xe4–Cl5 | 3.891 | 1 | 0.037 | 2.06 | 1.83 |
| Xe5–Cl7 | 3.891 | 1 | 0.037 | 2.02 | 1.87 |
| Xe4–Cl22 | 3.898 | 1 | 0.036 | 2.03 | 1.87 |
| Xe5–Cl9 | 3.898 | 1 | 0.036 | 2.07 | 1.83 |
| Xe5–Cl8 | 3.903 | 1 | 0.036 | 2.07 | 1.83 |
| Xe1–Cl4 | 3.915 | 1 | 0.034 | 2.07 | 1.84 |
| Xe10–Cl13 | 3.915 | 1 | 0.035 | 2.04 | 1.88 |
| Xe6–Cl15 | 3.922 | 1 | 0.035 | 2.08 | 1.84 |
| Xe6–Cl17 | 3.922 | 1 | 0.034 | 2.08 | 1.84 |
| Xe8–Cl14 | 3.931 | 1 | 0.035 | 2.04 | 1.89 |
| Xe4–Cl23 | 3.935 | 1 | 0.034 | 2.09 | 1.85 |
| Xe1–Cl5 | 3.936 | 1 | 0.034 | 2.05 | 1.89 |
| Xe8–Cl20 | 3.941 | 1 | 0.034 | 2.09 | 1.85 |
| Xe7–Cl19 | 3.943 | 1 | 0.034 | 2.05 | 1.89 |
| Xe3–Cl21 | 3.948 | 1 | 0.033 | 2.09 | 1.86 |
| Xe6–Cl22 | 3.951 | 1 | 0.032 | 2.09 | 1.86 |
| Xe8–Cl5 | 3.951 | 1 | 0.034 | 2.05 | 1.90 |
| Xe1–Cl17 | 3.952 | 1 | 0.033 | 2.06 | 1.90 |
| Xe10–Cl8 | 3.970 | 1 | 0.031 | 2.10 | 1.87 |
| Xe3–Cl15 | 3.971 | 1 | 0.031 | 2.10 | 1.87 |
| Xe6–Cl12 | 3.973 | 1 | 0.032 | 2.11 | 1.87 |
| Xe10–Cl18 | 3.978 | 1 | 0.031 | 2.11 | 1.87 |
| Xe9–Cl12 | 3.980 | 1 | 0.032 | 2.07 | 1.91 |
| Xe3–Cl9 | 3.983 | 1 | 0.031 | 2.11 | 1.87 |
| Xe9–Cl9 | 3.986 | 1 | 0.031 | 2.11 | 1.87 |
| Xe9–Cl17 | 3.988 | 1 | 0.030 | 2.11 | 1.87 |
| Xe8–Cl11 | 3.990 | 1 | 0.030 | 2.11 | 1.88 |
| Xe2–Cl16 | 3.992 | 1 | 0.031 | 2.08 | 1.92 |
| Xe7–Cl2 | 3.992 | 1 | 0.029 | 2.12 | 1.88 |
| Xe6–Cl3 | 3.994 | 1 | 0.028 | 2.12 | 1.88 |
| Xe7–Cl11 | 4.000 | 1 | 0.030 | 2.12 | 1.88 |
| Xe5–Cl16 | 4.011 | 1 | 0.030 | 2.13 | 1.89 |
| Xe6–Cl21 | 4.011 | 1 | 0.030 | 2.09 | 1.93 |
| Xe6–Cl1 | 4.011 | 1 | 0.031 | 2.09 | 1.93 |
| Xe3–Cl22 | 4.048 | 1 | 0.028 | 2.15 | 1.90 |
| Xe6–Cl3 | 4.050 | 1 | 0.026 | 2.15 | 1.90 |
| Xe5–Cl24 | 4.058 | 1 | 0.027 | 2.15 | 1.91 |
| Xe10–Cl14 | 4.063 | 1 | 0.027 | 2.15 | 1.91 |
| Xe5–Cl23 | 4.073 | 1 | 0.026 | 2.16 | 1.91 |
| Xe5–Cl7 | 4.092 | 1 | 0.025 | 2.17 | 1.92 |
| Xe10–Cl13 | 4.102 | 1 | 0.024 | 2.17 | 1.93 |
| Xe5–Cl23 | 4.111 | 1 | 0.024 | 2.18 | 1.93 |
| Xe6–Cl18 | 4.111 | 1 | 0.025 | 2.14 | 1.97 |
| Xe8–Cl23 | 4.162 | 1 | 0.023 | 2.16 | 2.00 |
| Xe5–Cl16 | 4.178 | 1 | 0.022 | 2.21 | 1.96 |
| Xe5–Cl14 | 4.210 | 1 | 0.021 | 2.23 | 1.98 |
| Xe5–Cl8 | 4.275 | 1 | 0.019 | 2.22 | 2.05 |
| Xe1–Xe3 | 4.069 | 1 | 0.040 | 2.03 | 2.03 |
| Xe2–Xe8 | 4.082 | 1 | 0.039 | 2.04 | 2.04 |
| Xe10–Xe2 | 4.100 | 1 | 0.038 | 2.05 | 2.05 |
| Xe3–Xe9 | 4.113 | 1 | 0.037 | 2.06 | 2.06 |
| Xe5–Xe7 | 4.192 | 1 | 0.032 | 2.10 | 2.10 |
| Xe10–Xe9 | 4.258 | 1 | 0.028 | 2.13 | 2.13 |
| Xe2–Xe5 | 4.275 | 1 | 0.028 | 2.14 | 2.14 |
| Xe4–Xe8 | 4.276 | 1 | 0.028 | 2.14 | 2.14 |
| Xe5–Xe7 | 4.277 | 1 | 0.028 | 2.14 | 2.14 |
| Xe10–Xe9 | 4.313 | 1 | 0.026 | 2.16 | 2.16 |
| Xe4–Xe8 | 4.343 | 1 | 0.025 | 2.17 | 2.17 |
| Xe3–Xe9 | 4.402 | 1 | 0.022 | 2.20 | 2.20 |
| Xe10–Xe2 | 4.421 | 1 | 0.021 | 2.21 | 2.21 |
| Xe2–Xe8 | 4.431 | 1 | 0.021 | 2.22 | 2.22 |
| Xe10–Xe8 | 4.536 | 1 | 0.018 | 2.27 | 2.27 |

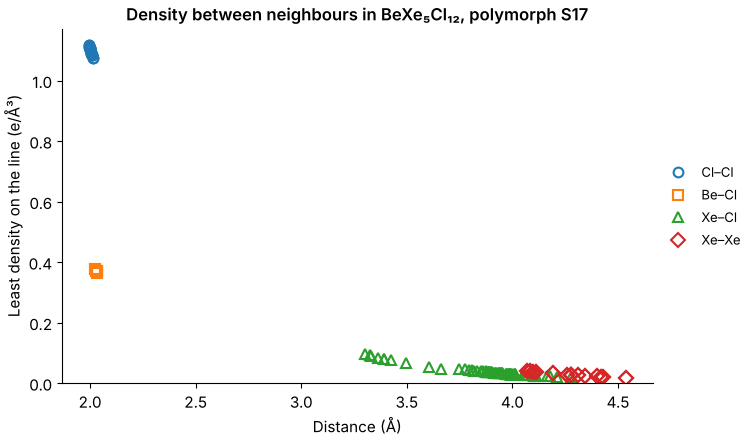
The least electron density on the straight line between each pair of neighbours, against their distance.

This is the density in e/Å³ along the densest contact of each pair of elements, against the share of the way from the first atom to the second.

| Share | Cl–Cl, 1.99 Å | Be–Cl, 2.02 Å | Xe–Cl, 3.30 Å | Xe–Xe, 4.07 Å |
| --- | --- | --- | --- | --- |
| 0.15 | 15.5 | 3.24 | 12.1 | 4.44 |
| 0.20 | 3.96 | 1 | 3.08 | 1.41 |
| 0.25 | 2.02 | 0.47 | 1.35 | 0.731 |
| 0.30 | 1.65 | 0.379 | 0.799 | 0.378 |
| 0.35 | 1.44 | 0.411 | 0.481 | 0.188 |
| 0.40 | 1.26 | 0.49 | 0.283 | 0.0929 |
| 0.45 | 1.15 | 0.604 | 0.169 | 0.0512 |
| 0.50 | 1.12 | 0.763 | 0.112 | 0.0397 |
| 0.55 | 1.16 | 0.976 | 0.0956 | 0.0517 |
| 0.60 | 1.27 | 1.25 | 0.122 | 0.094 |
| 0.65 | 1.44 | 1.58 | 0.209 | 0.189 |
| 0.70 | 1.65 | 1.91 | 0.399 | 0.379 |
| 0.75 | 2.03 | 2.29 | 0.749 | 0.731 |
| 0.80 | 3.97 | 3.91 | 1.27 | 1.41 |
| 0.85 | 15.5 | 14.4 | 1.95 | 4.43 |

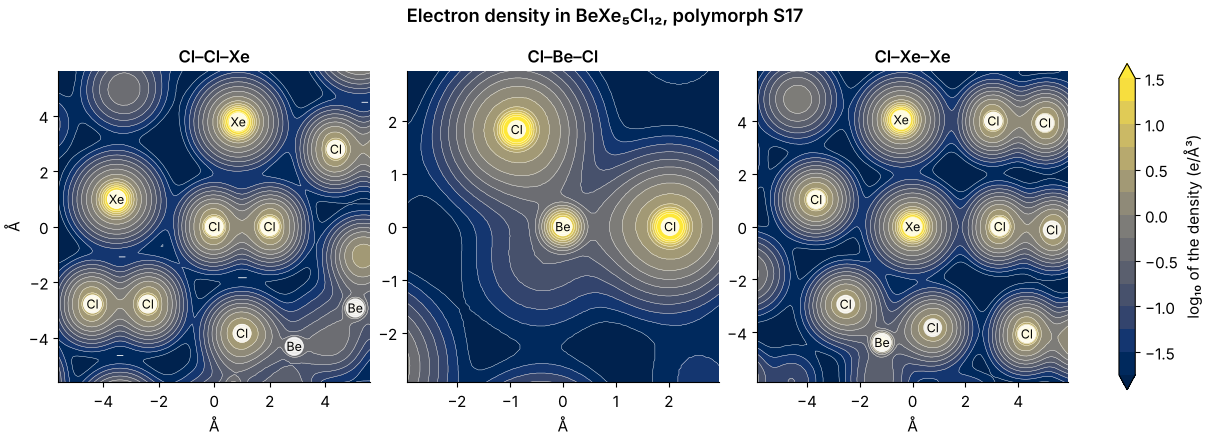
The density of all electrons in planes through Cl–Cl–Xe, Cl–Be–Cl and Cl–Xe–Xe, with contours a quarter of a decade apart. Atoms within 0.35 Å of a plane are labelled.

The electron localisation function, ELF, is near 1 where electrons pair, 0.5 in a uniform gas, and near 0 between closed shells. It was found from the smooth valence orbitals on a grid of 32×84×112 points, so it is only qualitative near a nucleus, and means nothing inside the cores. These are its values along the same lines.

| Share | Cl–Cl | Be–Cl | Xe–Cl | Xe–Xe |
| --- | --- | --- | --- | --- |
| 0.25 | 0.50 | 0.40 | 0.89 | 0.90 |
| 0.30 | 0.63 | 0.65 | 0.90 | 0.86 |
| 0.35 | 0.71 | 0.79 | 0.87 | 0.76 |
| 0.40 | 0.74 | 0.85 | 0.78 | 0.44 |
| 0.45 | 0.76 | 0.87 | 0.51 | 0.08 |
| 0.50 | 0.76 | 0.88 | 0.15 | 0.03 |
| 0.55 | 0.76 | 0.89 | 0.06 | 0.08 |
| 0.60 | 0.75 | 0.88 | 0.10 | 0.45 |
| 0.65 | 0.71 | 0.87 | 0.31 | 0.76 |
| 0.70 | 0.63 | 0.83 | 0.56 | 0.86 |
| 0.75 | 0.51 | 0.75 | 0.68 | 0.90 |

| Pair | Mean ELF where the density is least |
| --- | --- |
| Cl–Cl | 0.75 |
| Be–Cl | 0.64 |
| Xe–Cl | 0.02 |
| Xe–Xe | 0.02 |

Only the outer shell of Be counts in this ELF, which raises it beside that element even where a bond is ionic. A high value there doesn't show covalent bonding.

Its maxima above 0.6 that lie over 0.45 Å from every nucleus mark bonding pairs, lone pairs, or the closed outer shell of an anion or a cation. One this close to a heavy atom can lie inside its core. In a void with almost no density the function is unreliable. Those over 0.5 Å beyond the nearest atom's covalent radius aren't listed. This is the highest beside each site.

| Nearest site | ELF | Fractional position | Distance (Å) | Next nearest | Its distance (Å) |
| --- | --- | --- | --- | --- | --- |
| Cl9 | 0.94 | 0.688 0.262 0.964 | 0.75 | Cl16 | 2.29 |
| Cl18 | 0.94 | 0.062 0.560 0.884 | 0.76 | Cl13 | 2.27 |
| Cl7 | 0.94 | 0.531 0.476 0.946 | 0.77 | Cl8 | 2.26 |
| Cl15 | 0.94 | 0.281 0.274 0.830 | 0.81 | Cl10 | 2.34 |
| Cl19 | 0.94 | 0.844 0.798 0.330 | 0.78 | Cl20 | 2.27 |
| Cl14 | 0.94 | 0.219 0.714 0.170 | 0.79 | Cl11 | 2.31 |
| Cl16 | 0.94 | 0.375 0.226 0.054 | 0.81 | Cl9 | 2.31 |
| Cl21 | 0.94 | 0.094 0.167 0.625 | 0.76 | Cl22 | 2.26 |
| Cl11 | 0.94 | 0.719 0.762 0.188 | 0.78 | Cl14 | 2.28 |
| Cl20 | 0.94 | 0.188 0.726 0.366 | 0.78 | Cl19 | 2.28 |
| Cl23 | 0.94 | 0.375 0.286 0.214 | 0.78 | Cl24 | 2.30 |
| Cl8 | 0.93 | 0.688 0.607 0.036 | 0.76 | Cl7 | 2.28 |
| Cl17 | 0.93 | 0.250 0.798 0.795 | 0.75 | Cl12 | 2.29 |
| Cl24 | 0.93 | 0.781 0.321 0.295 | 0.77 | Cl23 | 2.29 |
| Cl13 | 0.93 | 0.750 0.667 0.866 | 0.80 | Cl18 | 2.35 |
| Cl22 | 0.93 | 0.781 0.298 0.652 | 0.76 | Cl21 | 2.28 |
| Cl10 | 0.93 | 0.906 0.393 0.848 | 0.78 | Cl15 | 2.29 |
| Cl6 | 0.93 | 0.750 0.952 0.500 | 0.79 | Cl5 | 2.31 |
| Cl12 | 0.93 | 0.719 0.762 0.750 | 0.80 | Cl17 | 2.32 |
| Cl5 | 0.93 | 0.312 0.000 0.482 | 0.80 | Cl6 | 2.29 |
| Cl2 | 0.91 | 0.031 0.524 0.402 | 0.76 | Be2 | 2.44 |
| Cl4 | 0.91 | 0.594 0.679 0.536 | 0.77 | Be1 | 2.41 |
| Cl3 | 0.91 | 0.062 0.619 0.616 | 0.80 | Be2 | 2.43 |
| Cl1 | 0.91 | 0.469 0.369 0.491 | 0.82 | Be1 | 2.46 |
| Xe2 | 0.91 | 0.000 0.024 0.143 | 0.97 | Cl11 | 3.55 |
| Xe1 | 0.91 | 0.156 0.893 0.652 | 0.94 | Xe3 | 3.18 |
| Xe7 | 0.91 | 0.500 0.512 0.232 | 0.96 | Cl24 | 3.42 |
| Xe6 | 0.90 | 0.438 0.512 0.795 | 0.95 | Cl18 | 3.19 |
| Xe10 | 0.90 | 0.281 0.798 0.045 | 0.95 | Cl11 | 3.19 |
| Xe4 | 0.90 | 0.906 0.202 0.446 | 0.95 | Cl22 | 3.17 |
| Xe3 | 0.90 | 0.594 0.131 0.777 | 0.96 | Cl10 | 3.07 |
| Xe8 | 0.90 | 0.562 0.024 0.295 | 0.94 | Xe4 | 3.52 |
| Xe5 | 0.90 | 0.938 0.405 0.071 | 0.96 | Cl7 | 3.21 |
| Xe9 | 0.90 | 0.125 0.976 0.893 | 0.94 | Cl16 | 3.43 |

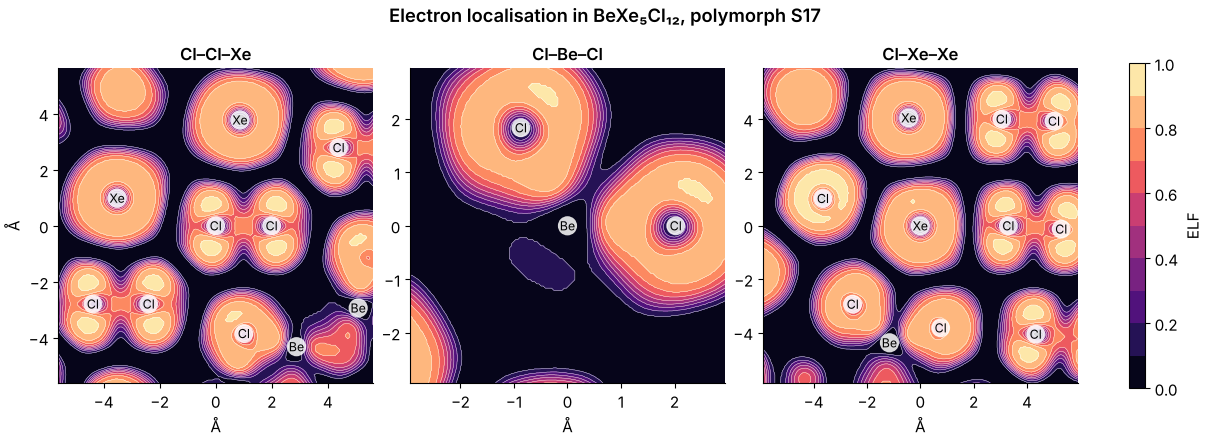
The electron localisation function of the valence electrons in planes through Cl–Cl–Xe, Cl–Be–Cl and Cl–Xe–Xe. Atoms within 0.35 Å of a plane are labelled, and values inside their cores mean nothing. Any specks or ragged edges where the density is low are numerical noise.

VASP averages an electron's electrostatic energy in the smooth density over a small sphere round each nucleus. Between atoms of one element, a lower energy tends to bind the core electrons more tightly. It isn't a core level, which also feels exchange and correlation, and the true shape of the atom's own shells inside its sphere. So calculated core levels can split by more or less. These are VASP's values in eV, with the atoms in order of atomic number.

```
 average (electrostatic) potential at core
       1 -41.2042       2 -41.2048       3-154.2613       4-154.2900       5-154.2010
       6-154.2533       7-154.6529       8-154.6429       9-154.8194      10-154.6305
      11-155.1198      12-154.8379      13-155.0522      14-154.7156      15-154.7814
      16-154.9227      17-155.0138      18-155.0124      19-154.7269      20-154.6834
      21-154.8981      22-154.9192      23-154.7829      24-154.7889      25-154.8896
      26-154.8632      27 -61.2231      28 -61.4685      29 -60.9979      30 -61.0604
      31 -60.7850      32 -60.9732      33 -61.0919      34 -61.0985      35 -60.9479
      36 -61.0774
```

| Site | Energy at the core (eV) | Below the element's mean (eV) | Madelung potential of the Bader charges (V) | Of the nominal charges (V) |
| --- | --- | --- | --- | --- |
| Be1 | -41.204 | 0.00 | -11.55 | -14.43 |
| Be2 | -41.205 | 0.00 | -11.56 | -14.34 |
| Xe1 | -61.223 | +0.15 | -0.72 | -11.90 |
| Xe2 | -61.468 | +0.40 | -0.39 | +1.70 |
| Xe3 | -60.998 | -0.07 | -0.57 | -12.22 |
| Xe4 | -61.060 | -0.01 | -0.56 | -7.57 |
| Xe5 | -60.785 | -0.29 | -0.37 | -11.73 |
| Xe6 | -60.973 | -0.10 | -0.63 | -22.93 |
| Xe7 | -61.092 | +0.02 | -0.43 | -10.02 |
| Xe8 | -61.099 | +0.03 | -0.29 | -2.33 |
| Xe9 | -60.948 | -0.12 | -0.34 | -5.70 |
| Xe10 | -61.077 | +0.01 | -0.35 | -5.81 |
| Cl1 | -154.261 | -0.48 | +12.66 | +13.23 |
| Cl2 | -154.290 | -0.45 | +12.64 | +16.21 |
| Cl3 | -154.201 | -0.54 | +12.76 | +12.60 |
| Cl4 | -154.253 | -0.49 | +12.68 | +14.32 |
| Cl5 | -154.653 | -0.09 | -0.28 | +3.79 |
| Cl6 | -154.643 | -0.10 | -0.26 | +3.14 |
| Cl7 | -154.819 | +0.08 | -0.41 | -11.81 |
| Cl8 | -154.631 | -0.11 | -0.32 | -6.60 |
| Cl9 | -155.120 | +0.38 | – | -1.53 |
| Cl10 | -154.838 | +0.10 | -0.27 | -9.77 |
| Cl11 | -155.052 | +0.31 | -0.09 | +5.48 |
| Cl12 | -154.716 | -0.02 | -0.03 | +2.94 |
| Cl13 | -154.781 | +0.04 | -0.28 | -5.21 |
| Cl14 | -154.923 | +0.18 | -0.21 | +3.53 |
| Cl15 | -155.014 | +0.27 | -0.41 | -8.97 |
| Cl16 | -155.012 | +0.27 | -0.02 | +8.20 |
| Cl17 | -154.727 | -0.01 | -0.46 | -0.77 |
| Cl18 | -154.683 | -0.06 | -0.61 | -11.62 |
| Cl19 | -154.898 | +0.16 | -0.30 | +3.59 |
| Cl20 | -154.919 | +0.18 | -0.06 | +2.71 |
| Cl21 | -154.783 | +0.04 | -0.41 | -2.33 |
| Cl22 | -154.789 | +0.05 | -0.12 | -2.28 |
| Cl23 | -154.890 | +0.15 | +0.05 | +14.09 |
| Cl24 | -154.863 | +0.12 | -0.06 | +10.78 |

The Madelung potentials are Ewald sums over point charges at the other nuclei. A higher one binds electrons more tightly, but it leaves out the atom's own charge and the shapes of its neighbours, so it need not follow small shifts. Their energy, E = ½ Σ qV, is -1.15 eV per atom with the Bader charges and -4.00 with the nominal ones.

## Inelastic neutron scattering of polymorph S17

The phonons here are calculated in the learned interatomic potential that was used for the structure search.

A neutron that creates a phonon loses that phonon's energy, so the scattering at each momentum transfer Q maps the spectrum. For one mode of angular frequency ω and eigenvector e, the strength is |Σ b·exp(−Q·U·Q/2)·(Q·e)/√m|²·(n + 1)·ħ/(2ω). Σ runs over the primitive cell's N atoms, b is the natural element's coherent scattering length in pymatgen's table, U the atom's mean square displacement, m its mass and n the mode's occupation. The dynamical matrix is taken at Q with the atoms' positions in its phases, so e already holds the phase factor through which the atoms interfere. S(Q, E) is the sum of the strengths in an energy bin, averaged over the directions of Q, and divided by N and by the bin's width. Modes under 0.1 THz are left out.

### Polymorph S17

The phonons are the learned potential's, from a supercell of 1188 atoms. In each of 40 shells of Q, 0.25 1/Å thick, 100 vectors were drawn at random. The table gives S(Q, E) in thousandths of fm² per meV and atom, averaged over ranges of Q in 1/Å. Empty rows are skipped. Below the optical modes the scattering comes from few of the vectors, and is the least sure. Warming fills the low modes, but its thermal factor also weakens every one-phonon line, so the warm spectrum can lie under the cold one at high energies.

| Energy (meV) | 20 K, Q 0 to 2 | 20 K, Q 2 to 4 | 20 K, Q 4 to 6 | 20 K, Q 6 to 8 | 20 K, Q 8 to 10 | 300 K, Q 2 to 10 |
| --- | --- | --- | --- | --- | --- | --- |
| 0.0 to 2.3 | 107.6 | 717.7 | 1404.4 | 2322.5 | 2467.4 | 1066.2 |
| 2.3 to 4.6 | 76.3 | 516.1 | 1068.6 | 1701.8 | 1903.6 | 541.0 |
| 4.6 to 7.0 | 73.4 | 503.8 | 1077.9 | 1683.0 | 1820.9 | 380.1 |
| 7.0 to 9.3 | 56.8 | 425.2 | 918.6 | 1414.1 | 1525.7 | 232.9 |
| 9.3 to 11.6 | 22.0 | 159.5 | 357.5 | 556.3 | 613.5 | 84.5 |
| 11.6 to 13.9 | 1.4 | 16.1 | 30.8 | 60.7 | 83.2 | 16.4 |
| 13.9 to 16.3 | 1.4 | 15.4 | 35.8 | 58.4 | 67.3 | 14.4 |
| 16.3 to 18.6 | 1.6 | 11.9 | 29.4 | 55.9 | 62.6 | 11.3 |
| 18.6 to 20.9 | 0.5 | 6.6 | 12.4 | 27.6 | 36.0 | 5.6 |
| 20.9 to 23.2 | 0.4 | 5.2 | 11.3 | 25.2 | 30.7 | 5.0 |
| 23.2 to 25.6 | 0.5 | 8.0 | 17.9 | 30.7 | 41.2 | 6.5 |
| 25.6 to 27.9 | 0.6 | 9.2 | 18.6 | 29.3 | 39.8 | 6.6 |
| 27.9 to 30.2 | 0.2 | 1.0 | 2.5 | 4.9 | 5.7 | 1.0 |
| 30.2 to 32.5 | 0.1 | 1.4 | 2.6 | 5.3 | 5.9 | 1.0 |
| 32.5 to 34.9 | 0.2 | 1.3 | 2.5 | 5.6 | 7.5 | 0.9 |
| 34.9 to 37.2 | 0.2 | 1.6 | 2.9 | 6.1 | 8.0 | 0.9 |
| 37.2 to 39.5 | 0.3 | 2.1 | 4.9 | 9.5 | 12.2 | 1.4 |
| 39.5 to 41.8 | 0.8 | 5.2 | 10.5 | 17.1 | 23.7 | 2.6 |
| 41.8 to 44.2 | 0.5 | 1.7 | 4.2 | 8.6 | 11.2 | 1.0 |
| 53.4 to 55.8 | 2.0 | 10.5 | 29.5 | 42.3 | 54.7 | 6.4 |
| 55.8 to 58.1 | 0.8 | 4.9 | 11.4 | 16.7 | 21.5 | 2.5 |
| 60.4 to 62.7 | 0.0 | 0.2 | 0.2 | 0.3 | 0.4 | 0.1 |
| 62.7 to 65.1 | 0.0 | 1.4 | 2.9 | 4.7 | 6.5 | 1.1 |
| 65.1 to 67.4 | 0.0 | 0.5 | 1.5 | 3.3 | 3.7 | 0.6 |
| 67.4 to 69.7 | 6.1 | 25.5 | 70.3 | 81.5 | 117.7 | 5.8 |
| 69.7 to 72.0 | 0.0 | 0.7 | 2.0 | 2.7 | 4.5 | 0.6 |
| 72.0 to 74.4 | 0.0 | 0.7 | 1.5 | 2.0 | 4.5 | 0.5 |
| 74.4 to 76.7 | 0.9 | 5.5 | 15.0 | 18.8 | 27.7 | 3.2 |
| 76.7 to 79.0 | 1.1 | 5.2 | 15.1 | 23.5 | 32.4 | 3.2 |
| 79.0 to 81.3 | 0.4 | 2.3 | 5.4 | 5.7 | 10.9 | 1.3 |
| 81.3 to 83.7 | 0.2 | 0.9 | 3.1 | 3.6 | 4.8 | 0.9 |
| 83.7 to 86.0 | 0.3 | 1.1 | 3.0 | 3.6 | 6.2 | 1.0 |
| 86.0 to 88.3 | 0.6 | 1.6 | 4.2 | 6.6 | 8.6 | 1.5 |
| 88.3 to 90.6 | 0.6 | 1.4 | 3.8 | 7.6 | 8.9 | 1.4 |

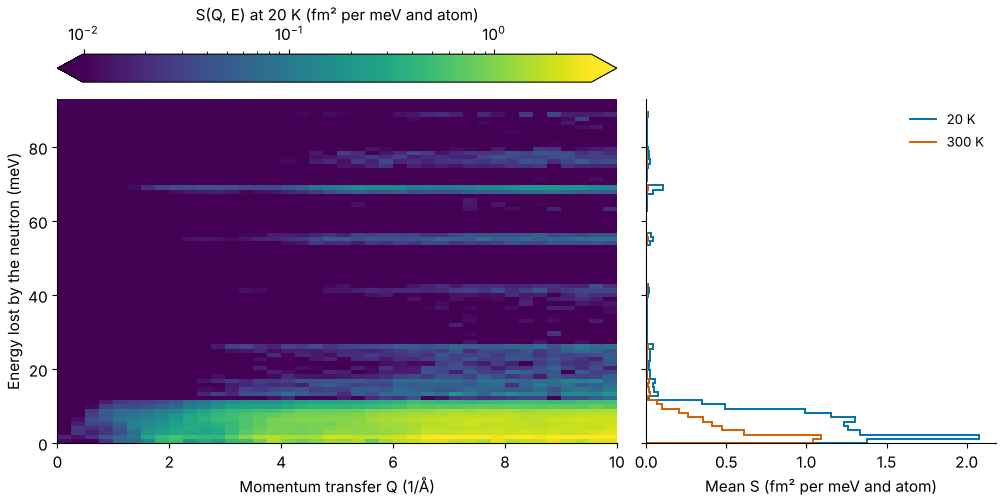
The coherent one-phonon scattering by a powder of S17 at 20 K (left, on a logarithmic scale), and its mean over Q from 2 to 10 1/Å at two temperatures (right). The speckle comes from sampling 100 vectors in each shell of Q.

These are the peaks of the mean spectrum at 20 K. A peak is a bin, 1.16 meV wide, that stands over three combined standard errors above the dip between it and any higher one. The search starts after the first bin that lies wholly above 0.1 THz, and at most the ten highest are listed. The spectrum is highest at 1.7 meV, with S = 2.0782 ±0.0189, but that bin doesn't pass this test, so the table omits it.

| Energy (meV) | THz | S (fm² per meV and atom) | Standard error of S over ten batches of directions |
| --- | --- | --- | --- |
| 6.4 | 1.55 | 1.3055 | ±0.0111 |
| 13.4 | 3.23 | 0.0762 | ±0.0043 |
| 16.8 | 4.07 | 0.0565 | ±0.0019 |
| 26.1 | 6.32 | 0.0443 | ±0.0013 |
| 41.2 | 9.97 | 0.0180 | ±0.0005 |
| 55.2 | 13.34 | 0.0452 | ±0.0013 |
| 63.3 | 15.31 | 0.0048 | ±0.0005 |
| 69.1 | 16.72 | 0.1069 | ±0.0026 |
| 76.1 | 18.40 | 0.0208 | ±0.0007 |
| 88.9 | 21.49 | 0.0108 | ±0.0004 |

### Limits

As a test, six supercells were drawn from the harmonic phonons' own distribution of displacements, with zero-point motion. This is the rms force that the harmonic constants miss in them, as a share of the whole, at the first of 100, 300 and 600 K where it passes 40%. The test's supercell is smaller than the phonons', and has harmonic constants of its own. A large share need not shift an element's mean frequency much.

| T (K) | All atoms of S17 | Be | Cl | Xe |
| --- | --- | --- | --- | --- |
| 100 | 57% | 28% | 60% | 50% |

The bars cover the sampling alone. Incoherent scattering, absorption, scattering by several phonons and the modes' widths are left out, as is which Q and E an instrument can reach. For these phonons DFT's structure of S17 was relaxed afresh in the learned potential, which changed it by 3.1% in volume and up to 0.99 Å in an atom's place. The phonons are those of the result, which can differ from the search's structure too. In S17 57% of the rms force at 100 K isn't harmonic, so its values at that temperature and above are rough. No separate long-range electric term is added to the phonons, so the splitting of longitudinal from transverse optical modes is missing at Γ and rough near it.

## Local structure and the atoms' vibrations of polymorph S17

The phonons here are calculated in the learned interatomic potential that was used for the structure search.

Total scattering and X-ray absorption fine structure see distances between atoms, blurred by vibration. Neighbours tend to move together, so the blur is less than their separate motions would give. For two atoms joined by the unit vector d, the mean square relative displacement is σ² = d·U₁·d + d·U₂·d − 2⟨(d·u₁)(d·u₂)⟩, where U is an atom's own mean square displacement and the last term is summed over all the phonons with their phases.

### Polymorph S17

The phonons are the learned potential's, from a supercell of 1188 atoms and a mesh of 16×6×4 wave vectors. Distances are those of its static structure, with no thermal expansion.

#### Near contacts

Each row is a set of contacts that symmetry makes equal, in the first shell of its two elements. Two elements are listed if their shortest distance is within 1.25 times the larger of their nearest-neighbour distances. A shell ends at the widest gap in their distances that begins within 1.35 times the shortest. σ² is in Å². The last column is the share of the two atoms' separate motion at 300 K that their moving together removes.

| Pair | Length (Å) | In the primitive cell | σ² at 20 K | σ² at 100 K | σ² at 200 K | σ² at 300 K | σ² at 450 K | σ² at 600 K | Correlation |
| --- | --- | --- | --- | --- | --- | --- | --- | --- | --- |
| Be–Cl | 2.017 | 1 | 0.0044 | 0.0044 | 0.0047 | 0.0054 | 0.0068 | 0.0084 | 95% |
| Be–Cl | 2.017 | 1 | 0.0044 | 0.0044 | 0.0047 | 0.0054 | 0.0068 | 0.0084 | 95% |
| Be–Cl | 2.017 | 1 | 0.0044 | 0.0044 | 0.0047 | 0.0054 | 0.0068 | 0.0084 | 94% |
| Be–Cl | 2.018 | 1 | 0.0044 | 0.0044 | 0.0048 | 0.0054 | 0.0068 | 0.0084 | 94% |
| Be–Cl | 2.021 | 1 | 0.0044 | 0.0045 | 0.0048 | 0.0055 | 0.0069 | 0.0086 | 94% |
| Be–Cl | 2.022 | 1 | 0.0044 | 0.0045 | 0.0048 | 0.0055 | 0.0069 | 0.0086 | 94% |
| Be–Cl | 2.022 | 1 | 0.0044 | 0.0045 | 0.0048 | 0.0055 | 0.0069 | 0.0086 | 94% |
| Be–Cl | 2.023 | 1 | 0.0045 | 0.0045 | 0.0048 | 0.0055 | 0.0070 | 0.0086 | 94% |
| Cl–Cl | 1.988 | 1 | 0.0017 | 0.0017 | 0.0018 | 0.0020 | 0.0024 | 0.0029 | 99% |
| Cl–Cl | 1.989 | 1 | 0.0017 | 0.0017 | 0.0018 | 0.0020 | 0.0024 | 0.0029 | 99% |
| Cl–Cl | 1.990 | 1 | 0.0017 | 0.0017 | 0.0018 | 0.0020 | 0.0024 | 0.0029 | 99% |
| Cl–Cl | 1.990 | 1 | 0.0017 | 0.0017 | 0.0018 | 0.0020 | 0.0024 | 0.0029 | 98% |
| Cl–Cl | 1.991 | 1 | 0.0017 | 0.0017 | 0.0018 | 0.0020 | 0.0024 | 0.0030 | 99% |
| Cl–Cl | 1.991 | 1 | 0.0017 | 0.0017 | 0.0018 | 0.0020 | 0.0024 | 0.0030 | 99% |
| Cl–Cl | 1.991 | 1 | 0.0017 | 0.0017 | 0.0018 | 0.0020 | 0.0024 | 0.0030 | 99% |
| Cl–Cl | 1.992 | 1 | 0.0017 | 0.0017 | 0.0018 | 0.0020 | 0.0024 | 0.0030 | 99% |
| Cl–Cl | 1.992 | 1 | 0.0017 | 0.0017 | 0.0018 | 0.0020 | 0.0024 | 0.0030 | 99% |
| Cl–Cl | 1.993 | 1 | 0.0017 | 0.0017 | 0.0018 | 0.0020 | 0.0025 | 0.0030 | 99% |
| Xe–Cl | 3.464 | 1 | 0.0076 | 0.0200 | 0.0383 | 0.0569 | 0.0849 | 0.1131 | 72% |
| Xe–Cl | 3.483 | 1 | 0.0079 | 0.0214 | 0.0410 | 0.0610 | 0.0912 | 0.1214 | 71% |
| Xe–Cl | 3.489 | 1 | 0.0087 | 0.0251 | 0.0484 | 0.0721 | 0.1078 | 0.1436 | 72% |
| Xe–Cl | 3.552 | 1 | 0.0094 | 0.0281 | 0.0545 | 0.0812 | 0.1214 | 0.1616 | 60% |
| Xe–Cl | 3.594 | 1 | 0.0091 | 0.0262 | 0.0505 | 0.0753 | 0.1125 | 0.1498 | 65% |
| Xe–Cl | 3.622 | 1 | 0.0090 | 0.0256 | 0.0494 | 0.0735 | 0.1099 | 0.1463 | 58% |
| Xe–Cl | 3.660 | 1 | 0.0108 | 0.0340 | 0.0662 | 0.0988 | 0.1478 | 0.1969 | 50% |
| Xe–Cl | 3.681 | 1 | 0.0121 | 0.0404 | 0.0790 | 0.1179 | 0.1765 | 0.2351 | 44% |
| Xe–Cl | 3.742 | 1 | 0.0138 | 0.0486 | 0.0954 | 0.1426 | 0.2135 | 0.2844 | 37% |
| Xe–Cl | 3.747 | 1 | 0.0103 | 0.0302 | 0.0584 | 0.0871 | 0.1303 | 0.1735 | 47% |
| Xe–Cl | 3.768 | 1 | 0.0084 | 0.0193 | 0.0365 | 0.0541 | 0.0808 | 0.1075 | 74% |
| Xe–Cl | 3.778 | 1 | 0.0137 | 0.0471 | 0.0924 | 0.1381 | 0.2068 | 0.2755 | 42% |
| Xe–Cl | 3.811 | 1 | 0.0090 | 0.0218 | 0.0415 | 0.0616 | 0.0921 | 0.1226 | 72% |
| Xe–Cl | 3.836 | 1 | 0.0099 | 0.0244 | 0.0467 | 0.0695 | 0.1039 | 0.1383 | 67% |
| Xe–Cl | 3.861 | 1 | 0.0107 | 0.0279 | 0.0536 | 0.0799 | 0.1194 | 0.1590 | 72% |
| Xe–Cl | 3.867 | 1 | 0.0101 | 0.0258 | 0.0495 | 0.0736 | 0.1100 | 0.1465 | 65% |
| Xe–Cl | 3.867 | 1 | 0.0103 | 0.0263 | 0.0505 | 0.0751 | 0.1123 | 0.1495 | 67% |
| Xe–Cl | 3.879 | 1 | 0.0106 | 0.0271 | 0.0520 | 0.0775 | 0.1158 | 0.1542 | 69% |
| Xe–Cl | 3.882 | 1 | 0.0103 | 0.0260 | 0.0499 | 0.0743 | 0.1111 | 0.1479 | 63% |
| Xe–Cl | 3.882 | 1 | 0.0106 | 0.0278 | 0.0536 | 0.0798 | 0.1192 | 0.1588 | 67% |
| Xe–Cl | 3.885 | 1 | 0.0117 | 0.0312 | 0.0603 | 0.0899 | 0.1344 | 0.1791 | 75% |
| Xe–Cl | 3.885 | 1 | 0.0107 | 0.0273 | 0.0526 | 0.0783 | 0.1170 | 0.1558 | 63% |
| Xe–Cl | 3.889 | 1 | 0.0218 | 0.0876 | 0.1735 | 0.2596 | 0.3891 | 0.5186 | 20% |
| Xe–Cl | 3.894 | 1 | 0.0112 | 0.0328 | 0.0637 | 0.0949 | 0.1420 | 0.1891 | 40% |
| Xe–Cl | 3.902 | 1 | 0.0109 | 0.0291 | 0.0561 | 0.0835 | 0.1248 | 0.1663 | 66% |
| Xe–Cl | 3.904 | 1 | 0.0114 | 0.0301 | 0.0580 | 0.0864 | 0.1292 | 0.1721 | 70% |
| Xe–Cl | 3.906 | 1 | 0.0107 | 0.0282 | 0.0543 | 0.0809 | 0.1209 | 0.1610 | 60% |
| Xe–Cl | 3.924 | 1 | 0.0124 | 0.0351 | 0.0680 | 0.1014 | 0.1517 | 0.2021 | 58% |
| Xe–Cl | 3.926 | 1 | 0.0119 | 0.0331 | 0.0641 | 0.0956 | 0.1430 | 0.1905 | 56% |
| Xe–Cl | 3.927 | 1 | 0.0111 | 0.0305 | 0.0588 | 0.0877 | 0.1311 | 0.1746 | 61% |
| Xe–Cl | 3.932 | 1 | 0.0121 | 0.0336 | 0.0651 | 0.0970 | 0.1451 | 0.1933 | 62% |
| Xe–Cl | 3.946 | 1 | 0.0122 | 0.0345 | 0.0669 | 0.0998 | 0.1493 | 0.1988 | 61% |
| Xe–Cl | 3.956 | 1 | 0.0126 | 0.0357 | 0.0693 | 0.1034 | 0.1547 | 0.2061 | 60% |
| Xe–Cl | 3.962 | 1 | 0.0112 | 0.0308 | 0.0594 | 0.0885 | 0.1324 | 0.1763 | 54% |
| Xe–Cl | 3.967 | 1 | 0.0119 | 0.0327 | 0.0633 | 0.0944 | 0.1411 | 0.1880 | 56% |
| Xe–Cl | 3.971 | 1 | 0.0147 | 0.0495 | 0.0971 | 0.1451 | 0.2172 | 0.2894 | 44% |
| Xe–Cl | 3.971 | 1 | 0.0135 | 0.0398 | 0.0774 | 0.1156 | 0.1729 | 0.2304 | 61% |
| Xe–Cl | 3.973 | 1 | 0.0124 | 0.0352 | 0.0683 | 0.1019 | 0.1524 | 0.2030 | 59% |
| Xe–Cl | 3.973 | 1 | 0.0132 | 0.0388 | 0.0755 | 0.1127 | 0.1686 | 0.2247 | 60% |
| Xe–Cl | 3.974 | 1 | 0.0118 | 0.0325 | 0.0629 | 0.0938 | 0.1403 | 0.1869 | 56% |
| Xe–Cl | 3.975 | 1 | 0.0134 | 0.0431 | 0.0842 | 0.1258 | 0.1883 | 0.2508 | 47% |
| Xe–Cl | 3.980 | 1 | 0.0141 | 0.0428 | 0.0836 | 0.1248 | 0.1867 | 0.2488 | 63% |
| Xe–Cl | 3.983 | 1 | 0.0142 | 0.0467 | 0.0915 | 0.1367 | 0.2046 | 0.2726 | 36% |
| Xe–Cl | 3.986 | 1 | 0.0103 | 0.0285 | 0.0549 | 0.0817 | 0.1222 | 0.1627 | 54% |
| Xe–Cl | 3.993 | 1 | 0.0107 | 0.0339 | 0.0659 | 0.0982 | 0.1470 | 0.1958 | 47% |
| Xe–Cl | 3.993 | 1 | 0.0134 | 0.0397 | 0.0773 | 0.1153 | 0.1725 | 0.2299 | 53% |
| Xe–Cl | 3.994 | 1 | 0.0150 | 0.0473 | 0.0924 | 0.1380 | 0.2066 | 0.2753 | 43% |
| Xe–Cl | 3.996 | 1 | 0.0129 | 0.0382 | 0.0743 | 0.1109 | 0.1660 | 0.2211 | 53% |
| Xe–Cl | 3.998 | 1 | 0.0103 | 0.0289 | 0.0557 | 0.0830 | 0.1241 | 0.1653 | 51% |
| Xe–Cl | 3.999 | 1 | 0.0153 | 0.0533 | 0.1046 | 0.1563 | 0.2341 | 0.3120 | 33% |
| Xe–Cl | 4.011 | 1 | 0.0146 | 0.0447 | 0.0873 | 0.1304 | 0.1952 | 0.2601 | 67% |
| Xe–Cl | 4.012 | 1 | 0.0119 | 0.0335 | 0.0649 | 0.0968 | 0.1448 | 0.1929 | 44% |
| Xe–Cl | 4.014 | 1 | 0.0134 | 0.0402 | 0.0784 | 0.1169 | 0.1750 | 0.2332 | 56% |
| Xe–Cl | 4.018 | 1 | 0.0139 | 0.0429 | 0.0837 | 0.1250 | 0.1871 | 0.2493 | 60% |
| Xe–Cl | 4.019 | 1 | 0.0145 | 0.0457 | 0.0893 | 0.1334 | 0.1997 | 0.2661 | 58% |
| Xe–Cl | 4.020 | 1 | 0.0135 | 0.0426 | 0.0833 | 0.1243 | 0.1861 | 0.2479 | 53% |
| Xe–Cl | 4.022 | 1 | 0.0145 | 0.0451 | 0.0881 | 0.1315 | 0.1968 | 0.2622 | 54% |
| Xe–Cl | 4.024 | 1 | 0.0138 | 0.0416 | 0.0811 | 0.1211 | 0.1813 | 0.2415 | 47% |
| Xe–Cl | 4.026 | 1 | 0.0144 | 0.0446 | 0.0871 | 0.1300 | 0.1947 | 0.2594 | 52% |
| Xe–Cl | 4.026 | 1 | 0.0147 | 0.0459 | 0.0897 | 0.1339 | 0.2005 | 0.2671 | 54% |
| Xe–Cl | 4.036 | 1 | 0.0101 | 0.0317 | 0.0616 | 0.0918 | 0.1373 | 0.1829 | 34% |
| Xe–Cl | 4.036 | 1 | 0.0106 | 0.0341 | 0.0664 | 0.0990 | 0.1481 | 0.1972 | 34% |
| Xe–Cl | 4.038 | 1 | 0.0142 | 0.0437 | 0.0853 | 0.1274 | 0.1906 | 0.2540 | 54% |
| Xe–Cl | 4.048 | 1 | 0.0163 | 0.0537 | 0.1054 | 0.1574 | 0.2358 | 0.3142 | 57% |
| Xe–Cl | 4.050 | 1 | 0.0151 | 0.0474 | 0.0927 | 0.1384 | 0.2072 | 0.2761 | 63% |
| Xe–Cl | 4.052 | 1 | 0.0136 | 0.0416 | 0.0811 | 0.1210 | 0.1811 | 0.2413 | 40% |
| Xe–Cl | 4.067 | 1 | 0.0127 | 0.0398 | 0.0775 | 0.1157 | 0.1731 | 0.2307 | 29% |
| Xe–Cl | 4.077 | 1 | 0.0172 | 0.0611 | 0.1203 | 0.1799 | 0.2695 | 0.3592 | 37% |
| Xe–Cl | 4.080 | 1 | 0.0119 | 0.0367 | 0.0714 | 0.1064 | 0.1593 | 0.2122 | 41% |
| Xe–Cl | 4.087 | 1 | 0.0132 | 0.0417 | 0.0814 | 0.1215 | 0.1818 | 0.2422 | 31% |
| Xe–Cl | 4.087 | 1 | 0.0191 | 0.0673 | 0.1324 | 0.1980 | 0.2966 | 0.3953 | 33% |
| Xe–Cl | 4.091 | 1 | 0.0153 | 0.0488 | 0.0954 | 0.1426 | 0.2134 | 0.2844 | 41% |
| Xe–Cl | 4.100 | 1 | 0.0119 | 0.0403 | 0.0787 | 0.1175 | 0.1759 | 0.2344 | 30% |
| Xe–Cl | 4.117 | 1 | 0.0126 | 0.0386 | 0.0752 | 0.1122 | 0.1679 | 0.2237 | 31% |
| Xe–Cl | 4.121 | 1 | 0.0139 | 0.0434 | 0.0847 | 0.1264 | 0.1892 | 0.2521 | 44% |
| Xe–Cl | 4.148 | 1 | 0.0171 | 0.0581 | 0.1141 | 0.1705 | 0.2554 | 0.3403 | 45% |
| Xe–Cl | 4.155 | 1 | 0.0252 | 0.0961 | 0.1900 | 0.2844 | 0.4262 | 0.5681 | 60% |
| Xe–Cl | 4.159 | 1 | 0.0118 | 0.0399 | 0.0778 | 0.1161 | 0.1738 | 0.2315 | 27% |
| Xe–Cl | 4.167 | 1 | 0.0115 | 0.0385 | 0.0751 | 0.1121 | 0.1677 | 0.2234 | 26% |
| Xe–Cl | 4.169 | 1 | 0.0198 | 0.0698 | 0.1375 | 0.2056 | 0.3080 | 0.4105 | 52% |
| Xe–Cl | 4.173 | 1 | 0.0225 | 0.0840 | 0.1659 | 0.2483 | 0.3721 | 0.4959 | 29% |
| Xe–Cl | 4.183 | 1 | 0.0191 | 0.0672 | 0.1322 | 0.1978 | 0.2962 | 0.3948 | 29% |
| Xe–Cl | 4.191 | 1 | 0.0184 | 0.0649 | 0.1277 | 0.1909 | 0.2860 | 0.3811 | 28% |
| Xe–Cl | 4.194 | 1 | 0.0172 | 0.0592 | 0.1163 | 0.1739 | 0.2604 | 0.3470 | 31% |
| Xe–Cl | 4.229 | 1 | 0.0174 | 0.0626 | 0.1231 | 0.1841 | 0.2757 | 0.3674 | 29% |
| Xe–Cl | 4.245 | 1 | 0.0235 | 0.0924 | 0.1829 | 0.2737 | 0.4102 | 0.5468 | 17% |
| Xe–Cl | 4.254 | 1 | 0.0181 | 0.0643 | 0.1266 | 0.1893 | 0.2836 | 0.3780 | 38% |
| Xe–Cl | 4.254 | 1 | 0.0190 | 0.0670 | 0.1319 | 0.1973 | 0.2956 | 0.3939 | 19% |
| Xe–Cl | 4.257 | 1 | 0.0148 | 0.0509 | 0.0997 | 0.1490 | 0.2231 | 0.2973 | 27% |
| Xe–Cl | 4.344 | 1 | 0.0259 | 0.1010 | 0.2000 | 0.2994 | 0.4487 | 0.5981 | 23% |
| Xe–Cl | 4.391 | 1 | 0.0322 | 0.1329 | 0.2638 | 0.3951 | 0.5923 | 0.7895 | 24% |
| Xe–Cl | 4.426 | 1 | 0.0198 | 0.0728 | 0.1437 | 0.2149 | 0.3220 | 0.4291 | 15% |
| Xe–Cl | 4.428 | 1 | 0.0259 | 0.1008 | 0.1995 | 0.2987 | 0.4476 | 0.5966 | 29% |
| Xe–Cl | 4.434 | 1 | 0.0236 | 0.0911 | 0.1802 | 0.2697 | 0.4041 | 0.5386 | 12% |
| Xe–Cl | 4.444 | 1 | 0.0170 | 0.0657 | 0.1295 | 0.1937 | 0.2901 | 0.3867 | 13% |
| Xe–Cl | 4.467 | 1 | 0.0228 | 0.0865 | 0.1710 | 0.2559 | 0.3834 | 0.5110 | 16% |
| Xe–Cl | 4.468 | 1 | 0.0213 | 0.0810 | 0.1599 | 0.2393 | 0.3586 | 0.4779 | 3% |
| Xe–Cl | 4.507 | 1 | 0.0290 | 0.1154 | 0.2287 | 0.3425 | 0.5134 | 0.6843 | 4% |
| Xe–Cl | 4.606 | 1 | 0.0387 | 0.1628 | 0.3234 | 0.4844 | 0.7263 | 0.9682 | −13% |
| Xe–Cl | 4.609 | 1 | 0.0412 | 0.1782 | 0.3543 | 0.5308 | 0.7958 | 1.0609 | 11% |
| Xe–Xe | 4.095 | 1 | 0.0074 | 0.0245 | 0.0481 | 0.0719 | 0.1077 | 0.1435 | 75% |
| Xe–Xe | 4.105 | 1 | 0.0076 | 0.0252 | 0.0494 | 0.0739 | 0.1106 | 0.1474 | 72% |
| Xe–Xe | 4.144 | 1 | 0.0078 | 0.0264 | 0.0518 | 0.0775 | 0.1161 | 0.1547 | 62% |
| Xe–Xe | 4.172 | 1 | 0.0086 | 0.0299 | 0.0589 | 0.0881 | 0.1320 | 0.1759 | 67% |
| Xe–Xe | 4.202 | 1 | 0.0097 | 0.0353 | 0.0697 | 0.1044 | 0.1564 | 0.2084 | 52% |
| Xe–Xe | 4.225 | 1 | 0.0096 | 0.0347 | 0.0686 | 0.1026 | 0.1537 | 0.2049 | 62% |
| Xe–Xe | 4.322 | 1 | 0.0119 | 0.0463 | 0.0916 | 0.1372 | 0.2056 | 0.2740 | 44% |
| Xe–Xe | 4.401 | 1 | 0.0171 | 0.0720 | 0.1430 | 0.2143 | 0.3213 | 0.4283 | 51% |
| Xe–Xe | 4.405 | 1 | 0.0205 | 0.0886 | 0.1763 | 0.2642 | 0.3962 | 0.5282 | 62% |
| Xe–Xe | 4.417 | 1 | 0.0142 | 0.0579 | 0.1148 | 0.1719 | 0.2577 | 0.3436 | 31% |
| Xe–Xe | 4.437 | 1 | 0.0152 | 0.0626 | 0.1243 | 0.1862 | 0.2791 | 0.3720 | 42% |
| Xe–Xe | 4.454 | 1 | 0.0186 | 0.0790 | 0.1572 | 0.2355 | 0.3530 | 0.4706 | 49% |
| Xe–Xe | 4.466 | 1 | 0.0193 | 0.0828 | 0.1648 | 0.2469 | 0.3701 | 0.4934 | 42% |
| Xe–Xe | 4.759 | 1 | 0.0244 | 0.1084 | 0.2159 | 0.3236 | 0.4853 | 0.6469 | 0% |
| Xe–Xe | 4.828 | 1 | 0.0210 | 0.0912 | 0.1814 | 0.2719 | 0.4076 | 0.5434 | 0% |
| Xe–Xe | 4.868 | 1 | 0.0309 | 0.1407 | 0.2805 | 0.4205 | 0.6306 | 0.8408 | −5% |
| Xe–Xe | 4.906 | 1 | 0.0276 | 0.1242 | 0.2475 | 0.3711 | 0.5564 | 0.7418 | 5% |
| Xe–Xe | 4.912 | 1 | 0.0258 | 0.1151 | 0.2294 | 0.3438 | 0.5155 | 0.6873 | 1% |
| Xe–Xe | 5.082 | 1 | 0.0225 | 0.0990 | 0.1970 | 0.2952 | 0.4427 | 0.5902 | 5% |
| Xe–Xe | 5.183 | 1 | 0.0191 | 0.0817 | 0.1626 | 0.2436 | 0.3652 | 0.4869 | 11% |
| Xe–Xe | 5.183 | 1 | 0.0483 | 0.2278 | 0.4547 | 0.6818 | 1.0225 | 1.3633 | 2% |
| Xe–Xe | 5.183 | 1 | 0.0264 | 0.1181 | 0.2354 | 0.3528 | 0.5290 | 0.7053 | 4% |
| Xe–Xe | 5.183 | 1 | 0.0204 | 0.0884 | 0.1759 | 0.2636 | 0.3952 | 0.5269 | 3% |
| Xe–Xe | 5.183 | 1 | 0.0175 | 0.0743 | 0.1477 | 0.2213 | 0.3317 | 0.4422 | 5% |
| Xe–Xe | 5.183 | 1 | 0.0148 | 0.0606 | 0.1203 | 0.1802 | 0.2701 | 0.3601 | 8% |
| Xe–Xe | 5.183 | 1 | 0.0170 | 0.0714 | 0.1419 | 0.2125 | 0.3186 | 0.4247 | 5% |
| Xe–Xe | 5.183 | 1 | 0.0295 | 0.1338 | 0.2667 | 0.3999 | 0.5996 | 0.7994 | −3% |
| Xe–Xe | 5.183 | 1 | 0.0486 | 0.2287 | 0.4564 | 0.6843 | 1.0263 | 1.3684 | −13% |
| Xe–Xe | 5.183 | 1 | 0.0234 | 0.1034 | 0.2059 | 0.3085 | 0.4626 | 0.6168 | 2% |

Where a shell is narrow, a measurement sees its thermal σ² and the static variance of its lengths added together. By kind, and split at any gap of over 0.2 Å, these are:

| Pair | Contacts in the primitive cell | Mean length (Å) | Static variance (Å²) | Thermal σ² at 20 K (Å²) | At 300 K | Range of lengths (Å) | Range of σ² at 300 K |
| --- | --- | --- | --- | --- | --- | --- | --- |
| Be–Cl | 8 | 2.020 | 0.0000 | 0.0044 | 0.0055 | 2.017 to 2.023 | 0.0054 to 0.0055 |
| Cl–Cl | 10 | 1.991 | 0.0000 | 0.0017 | 0.0020 | 1.988 to 1.993 | 0.0020 to 0.0020 |
| Xe–Cl | 100 | 4.022 | 0.0512 | 0.0148 | 0.1435 | 3.464 to 4.609 | 0.0541 to 0.5308 |
| Xe–Xe from 4.09 Å | 13 | 4.296 | 0.0186 | 0.0129 | 0.1519 | 4.095 to 4.466 | 0.0719 to 0.2642 |
| Xe–Xe from 4.76 Å | 16 | 5.074 | 0.0235 | 0.0261 | 0.3484 | 4.759 to 5.183 | 0.1802 to 0.6843 |

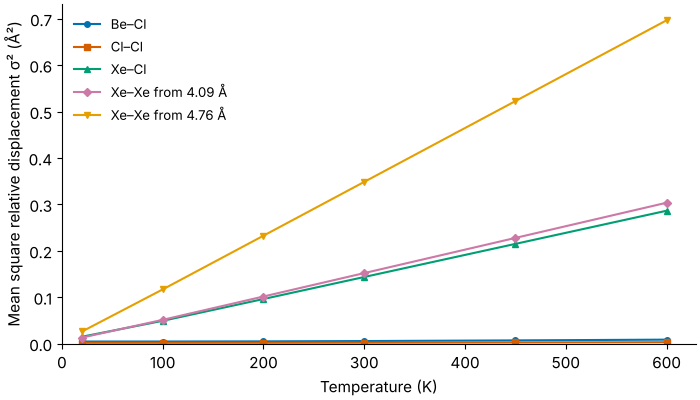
The mean σ² of each kind of near contact in S17. A stiff bond has a small value that rises slowly.

#### Pair distribution

Every pair within 13.5 Å adds a Gaussian of variance σ² at its distance. With ρᵢⱼ(r) the pairs of two elements per Å and per atom, each counted from both of its atoms, ρ the atoms per Å³ and w an element's weight, G(r) = Σ wᵢ·wⱼ·ρᵢⱼ(r)/(⟨w⟩²·r) − 4πr·ρ. Here ρ = 1/36.634. For X-rays w is taken as the atomic number, and for neutrons it is the natural element's scattering length in pymatgen's table. At 300 K, in 1/Å²:

| r (Å) | X-rays | neutrons |
| --- | --- | --- |
| 1.20 | −0.41 | −0.41 |
| 1.30 | −0.45 | −0.45 |
| 1.40 | −0.48 | −0.48 |
| 1.50 | −0.51 | −0.51 |
| 1.60 | −0.55 | −0.55 |
| 1.70 | −0.58 | −0.58 |
| 1.80 | −0.62 | −0.60 |
| 1.90 | −0.48 | 0.18 |
| 2.00 | 0.42 | 3.94 |
| 2.10 | −0.61 | 0.15 |
| 2.20 | −0.75 | −0.69 |
| 2.30 | −0.79 | −0.78 |
| 2.40 | −0.82 | −0.79 |
| 2.50 | −0.85 | −0.73 |
| 2.60 | −0.87 | −0.70 |
| 2.70 | −0.89 | −0.78 |
| 2.80 | −0.90 | −0.82 |
| 2.90 | −0.89 | −0.77 |
| 3.00 | −0.81 | −0.57 |
| 3.10 | −0.67 | −0.25 |
| 3.20 | −0.54 | −0.10 |
| 3.30 | −0.27 | 0.33 |
| 3.40 | 0.05 | 0.72 |
| 3.50 | 0.31 | 0.73 |
| 3.60 | 0.59 | 0.67 |
| 3.70 | 0.92 | 0.72 |
| 3.80 | 1.22 | 0.78 |
| 3.90 | 1.43 | 0.79 |
| 4.00 | 1.49 | 0.78 |
| 4.10 | 1.41 | 0.76 |
| 4.20 | 1.20 | 0.61 |
| 4.30 | 0.89 | 0.26 |
| 4.40 | 0.57 | −0.07 |
| 4.50 | 0.29 | −0.27 |
| 4.60 | 0.07 | −0.35 |
| 4.70 | −0.08 | −0.35 |
| 4.80 | −0.17 | −0.29 |
| 4.90 | −0.20 | −0.19 |
| 5.00 | −0.19 | −0.05 |
| 5.10 | −0.17 | 0.09 |
| 5.20 | −0.15 | 0.15 |
| 5.30 | −0.15 | 0.11 |
| 5.40 | −0.19 | 0.00 |
| 5.50 | −0.28 | −0.12 |
| 5.60 | −0.39 | −0.25 |
| 5.70 | −0.51 | −0.35 |
| 5.80 | −0.60 | −0.41 |
| 5.90 | −0.64 | −0.38 |
| 6.00 | −0.63 | −0.32 |
| 6.10 | −0.58 | −0.31 |
| 6.20 | −0.51 | −0.31 |
| 6.30 | −0.40 | −0.27 |
| 6.40 | −0.27 | −0.16 |
| 6.50 | −0.12 | 0.00 |
| 6.60 | 0.01 | 0.16 |
| 6.70 | 0.12 | 0.25 |
| 6.80 | 0.20 | 0.27 |
| 6.90 | 0.26 | 0.26 |
| 7.00 | 0.31 | 0.26 |
| 7.10 | 0.35 | 0.29 |
| 7.20 | 0.39 | 0.32 |
| 7.30 | 0.42 | 0.34 |
| 7.40 | 0.45 | 0.35 |
| 7.50 | 0.46 | 0.36 |
| 7.60 | 0.45 | 0.36 |
| 7.70 | 0.43 | 0.37 |
| 7.80 | 0.40 | 0.36 |
| 7.90 | 0.36 | 0.33 |
| 8.00 | 0.31 | 0.29 |

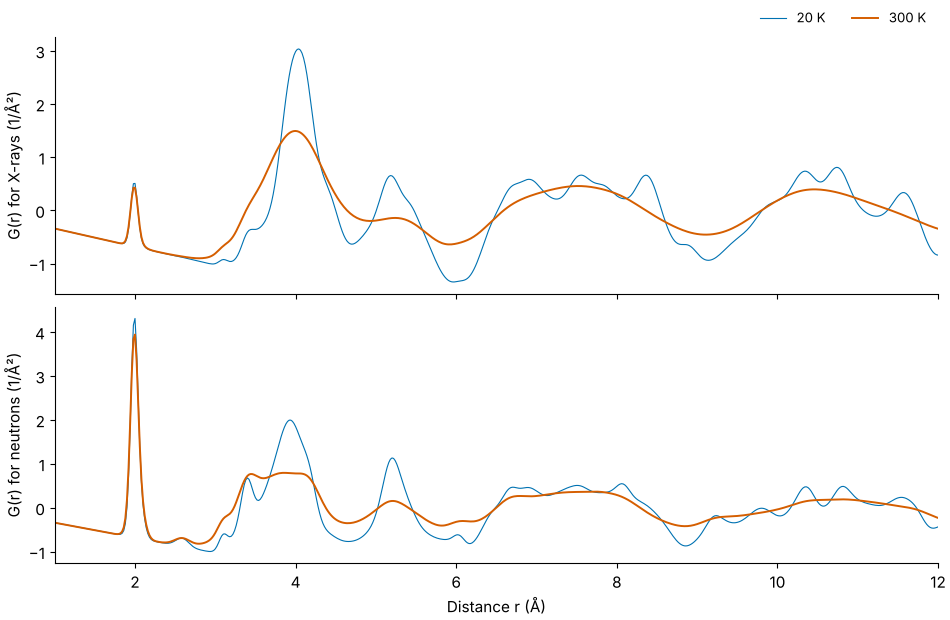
The reduced pair distribution function of S17 at 20 and 300 K, weighted for X-rays and for neutrons. The peaks' widths come from harmonic vibration alone, with no instrument's blur.

#### Kinetic energies and isotopes

An atom's kinetic energy K is half of its share of every mode's energy, and its mean force constant is its mass times its mean square angular frequency. K exceeds the classical 3kT/2 by an amount that, when hot, goes as the force constant over the mass, so among one element's sites the stiffest draws the heavy isotopes most. Modes too soft to count elsewhere are given their classical energy here. For a nominal isotope one unit heavier than the element's mean mass m, whether or not it has one, ln β = (K/kT − 3/2)/(m + 1), to first order in the mass. For the first site below at 300 K that is (58.258/25.852 − 1.5)/(9.01 + 1) = 75.26×10⁻³. Between two phases at equilibrium the difference of their 1000 ln β is the vibrational part of the fractionation, per thousand. In the heaviest elements the nucleus's size matters more.

| Element | Atoms | Nearest neighbour (Å) | K at 20 K (meV) | K at 300 K | K at 600 K | Force constant (N/m) | 1000 ln β at 300 K | At 600 K |
| --- | --- | --- | --- | --- | --- | --- | --- | --- |
| Be | 1 | 2.017 | 48.022 | 58.258 | 88.207 | 157 | 75.26 | 20.57 |
| Be | 1 | 2.017 | 48.009 | 58.248 | 88.201 | 157 | 75.22 | 20.56 |
| Cl | 1 | 2.022 | 17.433 | 42.486 | 79.491 | 111 | 3.93 | 1.03 |
| Cl | 1 | 2.017 | 17.453 | 42.536 | 79.521 | 112 | 3.99 | 1.04 |
| Cl | 1 | 2.017 | 17.543 | 42.546 | 79.526 | 113 | 4.00 | 1.05 |
| Cl | 1 | 2.021 | 17.515 | 42.508 | 79.503 | 111 | 3.96 | 1.03 |
| Cl | 1 | 1.988 | 13.219 | 42.471 | 79.546 | 115 | 3.92 | 1.06 |
| Cl | 1 | 1.988 | 13.044 | 42.447 | 79.533 | 114 | 3.89 | 1.05 |
| Cl | 1 | 1.992 | 13.770 | 42.451 | 79.528 | 114 | 3.90 | 1.05 |
| Cl | 1 | 1.992 | 13.883 | 42.482 | 79.545 | 115 | 3.93 | 1.06 |
| Cl | 1 | 1.991 | 12.856 | 42.389 | 79.500 | 112 | 3.83 | 1.03 |
| Cl | 1 | 1.993 | 13.703 | 42.433 | 79.518 | 113 | 3.88 | 1.04 |
| Cl | 1 | 1.990 | 12.966 | 42.401 | 79.507 | 113 | 3.84 | 1.04 |
| Cl | 1 | 1.992 | 13.188 | 42.410 | 79.510 | 113 | 3.85 | 1.04 |
| Cl | 1 | 1.991 | 13.484 | 42.441 | 79.525 | 114 | 3.89 | 1.05 |
| Cl | 1 | 1.990 | 13.244 | 42.430 | 79.522 | 114 | 3.88 | 1.04 |
| Cl | 1 | 1.993 | 13.341 | 42.390 | 79.496 | 112 | 3.83 | 1.03 |
| Cl | 1 | 1.991 | 12.556 | 42.336 | 79.473 | 111 | 3.78 | 1.02 |
| Cl | 1 | 1.992 | 13.132 | 42.397 | 79.503 | 112 | 3.84 | 1.03 |
| Cl | 1 | 1.991 | 13.715 | 42.467 | 79.538 | 114 | 3.92 | 1.05 |
| Cl | 1 | 1.989 | 13.231 | 42.467 | 79.544 | 115 | 3.92 | 1.05 |
| Cl | 1 | 1.989 | 13.131 | 42.471 | 79.546 | 115 | 3.92 | 1.06 |
| Cl | 1 | 1.990 | 13.061 | 42.423 | 79.519 | 113 | 3.87 | 1.04 |
| Cl | 1 | 1.990 | 13.036 | 42.434 | 79.526 | 114 | 3.88 | 1.05 |
| Cl | 1 | 1.991 | 13.649 | 42.465 | 79.537 | 114 | 3.91 | 1.05 |
| Cl | 1 | 1.991 | 12.687 | 42.359 | 79.484 | 111 | 3.80 | 1.02 |
| Xe | 1 | 3.594 | 3.847 | 38.878 | 77.606 | 10 | 0.03 | 0.01 |
| Xe | 1 | 3.489 | 3.618 | 38.860 | 77.597 | 9 | 0.02 | 0.01 |
| Xe | 1 | 3.742 | 3.704 | 38.865 | 77.600 | 9 | 0.03 | 0.01 |
| Xe | 1 | 3.464 | 3.826 | 38.877 | 77.606 | 10 | 0.03 | 0.01 |
| Xe | 1 | 3.483 | 3.707 | 38.867 | 77.600 | 9 | 0.03 | 0.01 |
| Xe | 1 | 3.552 | 3.927 | 38.885 | 77.609 | 11 | 0.03 | 0.01 |
| Xe | 1 | 3.681 | 3.921 | 38.886 | 77.610 | 11 | 0.03 | 0.01 |
| Xe | 1 | 3.879 | 3.560 | 38.853 | 77.594 | 8 | 0.02 | 0.01 |
| Xe | 1 | 3.999 | 3.390 | 38.838 | 77.586 | 6 | 0.02 | 0.00 |
| Xe | 1 | 3.778 | 3.604 | 38.856 | 77.595 | 8 | 0.02 | 0.01 |

### Limits

As a test, six supercells were drawn from the harmonic phonons' own distribution of displacements, with zero-point motion. This is the rms force that the harmonic constants miss in them, as a share of the whole, at the first of 100, 300 and 600 K where it passes 40%. The test's supercell is smaller than the phonons', and has harmonic constants of its own. A large share need not shift an element's mean frequency much.

| T (K) | All atoms of S17 | Be | Cl | Xe |
| --- | --- | --- | --- | --- |
| 100 | 57% | 28% | 60% | 50% |

The motion is harmonic, so the peaks are symmetric. These values have no error bar of their own. For these phonons DFT's structure of S17 was relaxed afresh in the learned potential, which changed it by 3.1% in volume and up to 0.99 Å in an atom's place. The phonons are those of the result, which can differ from the search's structure too. In S17 57% of the rms force at 100 K isn't harmonic, so its values at that temperature and above are rough. No separate long-range electric term is added to the phonons, so the splitting of longitudinal from transverse optical modes is missing at Γ and rough near it. The Xe–Cl shell has no clear end, as the next distance after 4.609 Å is 4.709 Å. The Xe–Xe shell has no clear end, as the next distance after 5.183 Å is 5.666 Å. A shell ends at the widest gap in its distances that begins within 1.35 times the shortest. For loose contacts a small change of structure can move that end far, so their counts and means can't be compared between polymorphs. The Xe–Cl contacts stop at 4.609 Å, and the next is at 4.709 Å. The Xe–Xe contacts stop at 5.183 Å, and the next is at 5.666 Å.

## Optical properties of BeXe5Cl12 in polymorph S17

It is one ordered structure, in space group P1.

#### Set-up

The cell has 36 atoms, and these vectors in Å, which fix the axes x, y and z and all fractional coordinates: a₁ = (5.2003, 0.0018, -0.0040); a₂ = (-1.9681, 13.6486, 0.0061); a₃ = (-0.0974, -3.0784, 18.0257). The ground state is that of r²SCAN+rVV10 in VASP, at 600 eV on a 4×2×1 mesh, with 252 valence electrons.

```
       N       E                     dE             d eps       ncg     rms          rms(c)
DAV:   1    -0.393548699873E+03   -0.39355E+03   -0.62987E+00  2008   0.813E+00    0.393E+00
DAV:   2    -0.393522688675E+03    0.26011E-01   -0.20121E-01  2304   0.115E+00    0.240E+00
DAV:   3    -0.393517432965E+03    0.52557E-02   -0.75481E-02  2256   0.672E-01    0.490E-01
DAV:   4    -0.393518093512E+03   -0.66055E-03   -0.10453E-02  2256   0.268E-01    0.181E-01
DAV:   5    -0.393517801399E+03    0.29211E-03   -0.11421E-03  2296   0.862E-02    0.108E-01
DAV:   6    -0.393517709770E+03    0.91629E-04   -0.27655E-04  2288   0.534E-02    0.282E-02
DAV:   7    -0.393517696631E+03    0.13139E-04   -0.12144E-04  2208   0.313E-02    0.187E-02
DAV:   8    -0.393517686824E+03    0.98063E-05   -0.39237E-05  1856   0.179E-02
   1 F= -.39351769E+03 E0= -.39351769E+03  d E =-.405856E-15
```

Its density was then held while many empty bands were found on other meshes. ε₂ is the sum of the squared dipoles of all the vertical transitions at each energy, integrated by tetrahedra, and ε₁ follows from it by the Kramers–Kronig relation. This treats electrons and holes as independent, so it has no excitons, no local fields and no transitions that need a phonon. These are the optical run's main settings.

```
ENCUT = 600
NBANDS = 479
ISMEAR = -5
SIGMA = 0.03
METAGGA = R2SCAN
LUSE_VDW = True
BPARAM = 11.95
CPARAM = 0.0093
ICHARG = 11
LOPTICS = True
OMEGAMAX = 120
NEDOS = 12001
CSHIFT = 1e-06
```

#### Convergence

On the 3×2×2 mesh VASP's real part begins with the static tensor:

```
  frequency dependent      REAL DIELECTRIC FUNCTION (independent particle, no local field effects) density-density
     E(ev)        X           Y           Z          XY          YZ          ZX
    0.000000    3.286862    2.973176    2.894480   -0.272984   -0.151010    0.210392
```

On the 6×2×2 mesh VASP's real part begins with the static tensor:

```
  frequency dependent      REAL DIELECTRIC FUNCTION (independent particle, no local field effects) density-density
     E(ev)        X           Y           Z          XY          YZ          ZX
    0.000000    3.173319    2.895636    2.856129   -0.204222   -0.128340    0.168523
```

| Mesh | Distinct points | Bands | Complete to (eV) | Least direct gap (eV) | ε₁(0) along x | Along y | Along z | Mean |
| --- | --- | --- | --- | --- | --- | --- | --- | --- |
| 3×2×2 | 8 | 480 | 24.02 | 2.924 | 3.287 | 2.973 | 2.894 | 3.052 |
| 6×2×2 | 16 | 480 | 23.94 | 2.855 | 3.173 | 2.896 | 2.856 | 2.975 |

A run is complete up to its top band's lowest level, measured from the valence top. VASP rounds the number of bands up to suit its processors, so two meshes can have unlike numbers. The finer mesh is the one used from here on. As a check, the static limit was also summed directly from the dipoles at the mesh's points, as ε = 1 + (8π e²/V) Σ w r²/ΔE, where r² is the squared dipole as a mean over x, y and z, with e² = 14.400 eV Å, V = 1279.54 Å³ and w each point's weight with its spins. That gives 2.955, against 2.975 from VASP. Up to 21 eV, where both runs are complete, this sum is 2.920 on the coarser mesh and 2.922 on the finer. The table shows how this sum and the oscillator strengths build up with the transitions' energy.

| Up to (eV) | ε₁(0) so far | Electrons' worth of strength |
| --- | --- | --- |
| 3 | 1.000 | 0.00 |
| 4 | 1.111 | 1.33 |
| 5 | 1.309 | 5.09 |
| 6 | 1.357 | 6.38 |
| 7 | 1.407 | 8.29 |
| 8 | 1.430 | 9.56 |
| 9 | 1.684 | 26.52 |
| 10 | 1.897 | 44.53 |
| 12 | 2.366 | 96.70 |
| 14 | 2.625 | 136.78 |
| 16 | 2.774 | 167.54 |
| 18 | 2.861 | 190.75 |
| 20 | 2.908 | 206.17 |
| 22 | 2.932 | 216.16 |
| 24 | 2.946 | 222.82 |
| 26 | 2.952 | 226.42 |
| 28 | 2.954 | 227.50 |
| 30 | 2.955 | 227.82 |
| all | 2.955 | 228.47 |

A complete set of bands would give about the cell's 252 electrons, so 24 are missing, all in transitions above 23.94 eV. One electron's strength at the energy ΔE adds (4π e² ħ²/mV)/ΔE² = 1.08 eV²/ΔE² to the static permittivity. So the permittivity here is too low, by at most 24 × 1.08/23.94² = 0.04, and by less as far as those transitions lie higher.

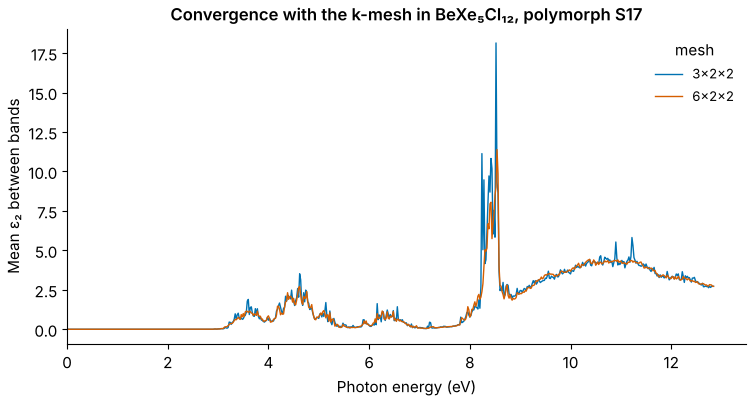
The mean ε₂ of transitions between bands on each k-mesh, as calculated, with no shift and no further smoothing.

#### The gap

The band edges were sought on the finer mesh and in a further run at the held density, at Γ and at the band edges' own points. These are VASP's levels in eV round the gap, where the edges and the least direct gap lie.

```
 k-point     1 :       0.5000    0.5000    0.5000
  band No.  band energies     occupation
    125      -1.5929      2.00000
    126      -1.5324      2.00000
    127       1.3225      0.00000
    128       1.3595      0.00000
 k-point     3 :       0.0000    0.0000    0.0000
  band No.  band energies     occupation
    125      -1.6824      2.00000
    126      -1.6365      2.00000
    127       1.3187      0.00000
    128       1.4054      0.00000
```

So r²SCAN+rVV10 has the valence top at (0.5, 0.5, 0.5) and the conduction bottom at Γ, and its gap is 1.3187 − (-1.5324) = 2.851 eV. The least direct gap is 2.855 eV, at (0.5, 0.5, 0.5).

A semilocal functional tends to make gaps too narrow, so the levels were calculated again in the hybrid HSE06. A gap needs fewer k-points than a spectrum does. It was run at 500 eV on a 3×2×1 mesh, with the band edges' own points added at no weight where the mesh lacks them. r²SCAN was run first with the same settings and no rVV10, to give the starting orbitals and a gap to compare with.

```
 k-point     5 :       0.4000    0.5000    0.0000
  band No.  band energies     occupation
    125      -1.6118      2.00000
    126      -1.5625      2.00000
    127       1.3517      0.00000
    128       1.3676      0.00000
 k-point     1 :       0.0000    0.0000    0.0000
  band No.  band energies     occupation
    125      -1.6842      2.00000
    126      -1.6378      2.00000
    127       1.3290      0.00000
    128       1.4134      0.00000
```

Its gap is 1.3290 − (-1.5625) = 2.891 eV, and its least direct gap among these few points 2.914 eV. The hybrid then took these settings and cycles.

```
ENCUT = 500
NBANDS = 144
GGA = PE
LHFCALC = True
HFSCREEN = 0.20787
PRECFOCK = Fast
```

```
       N       E                     dE             d eps       ncg     rms          rms(c)
DAV:   1    -0.796836684835E+02   -0.79684E+02   -0.60082E+00  1520   0.876E+00    0.665E+00
DAV:   2    -0.797240649632E+02   -0.40396E-01   -0.21702E-01  1664   0.129E+00    0.547E+00
DAV:   3    -0.797175596118E+02    0.65054E-02   -0.81800E-03  1760   0.264E-01    0.420E+00
DAV:   4    -0.797136606692E+02    0.38989E-02   -0.30708E-03  1488   0.126E-01    0.315E+00
DAV:   5    -0.797118875639E+02    0.17731E-02   -0.13924E-03  1152   0.880E-02    0.236E+00
DAV:   6    -0.797110796831E+02    0.80788E-03   -0.75299E-04   960   0.650E-02    0.175E+00
DAV:   7    -0.797107178614E+02    0.36182E-03   -0.33829E-04   960   0.456E-02    0.131E+00
DAV:   8    -0.797105536914E+02    0.16417E-03   -0.17257E-04   960   0.354E-02
   1 F= -.79710554E+02 E0= -.79710554E+02  d E =-.238568E-16
```

These are its levels at every point that was run.

```
 k-point     1 :       0.0000    0.0000    0.0000
  band No.  band energies     occupation
    125      -2.3474      2.00000
    126      -2.3038      2.00000
    127       1.9565      0.00000
    128       2.0450      0.00000
 k-point     2 :       0.3333    0.0000    0.0000
  band No.  band energies     occupation
    125      -2.3201      2.00000
    126      -2.2404      2.00000
    127       1.9798      0.00000
    128       2.0017      0.00000
 k-point     3 :       0.0000    0.5000    0.0000
  band No.  band energies     occupation
    125      -2.3464      2.00000
    126      -2.3021      2.00000
    127       1.9579      0.00000
    128       2.0468      0.00000
 k-point     4 :       0.3333    0.5000    0.0000
  band No.  band energies     occupation
    125      -2.3252      2.00000
    126      -2.2397      2.00000
    127       1.9737      0.00000
    128       2.0094      0.00000
 k-point     5 :       0.4000    0.5000    0.0000
  band No.  band energies     occupation
    125      -2.2747      2.00000
    126      -2.2162      2.00000
    127       1.9760      0.00000
    128       1.9959      0.00000
```

The valence top lies at (0.4, 0.5, 0) and the conduction bottom at Γ, so the gap is 1.9565 − (-2.2162) = 4.173 eV. Among these points the least direct gap is 4.192 eV, at (0.4, 0.5, 0). At the same settings the hybrid thus changes the gap by +1.281 eV. Those settings, with no rVV10, a lower cutoff and fewer points, take the gap from r²SCAN+rVV10's 2.851 to 2.892 eV, which no error bar here covers. Against the gap of the spectrum's own bands, HSE06's lies 4.1727 − 2.8511 = 1.3216 eV higher. Moving all their empty levels up by that puts their least direct gap at 2.855 + 1.322 = 4.18 eV.

For an error bar both were run again on a 2×1×1 mesh. First r²SCAN, then HSE06:

```
 k-point     2 :       0.5000    0.0000    0.0000
  band No.  band energies     occupation
    125      -1.5843      2.00000
    126      -1.5353      2.00000
    127       1.3368      0.00000
    128       1.3638      0.00000
 k-point     1 :       0.0000    0.0000    0.0000
  band No.  band energies     occupation
    125      -1.6842      2.00000
    126      -1.6346      2.00000
    127       1.3251      0.00000
    128       1.4156      0.00000
```

```
 k-point     2 :       0.5000    0.0000    0.0000
  band No.  band energies     occupation
    125      -2.2436      2.00000
    126      -2.1927      2.00000
    127       1.9723      0.00000
    128       1.9886      0.00000
 k-point     1 :       0.0000    0.0000    0.0000
  band No.  band energies     occupation
    125      -2.3484      2.00000
    126      -2.3020      2.00000
    127       1.9539      0.00000
    128       2.0477      0.00000
```

Here the gaps are 1.3251 − (-1.5353) = 2.860 eV and 1.9539 − (-2.1927) = 4.147 eV, so the hybrid's change is +1.286 eV. HSE06's gaps on the two meshes differ by |4.1727 − 4.1466| = 0.0261 eV.

Heavy atoms' orbitals make up part of the band edges, so r²SCAN was also run with spinors and spin–orbit coupling, self-consistently on a 3×1×1 mesh with the band edges' own points added. These are the edges without the coupling, and then with it, where each level holds one electron.

```
 k-point     3 :       0.4000    0.5000    0.0000
  band No.  band energies     occupation
    125      -1.6120      2.00000
    126      -1.5626      2.00000
    127       1.3514      0.00000
    128       1.3679      0.00000
 k-point     1 :       0.0000    0.0000    0.0000
  band No.  band energies     occupation
    125      -1.6844      2.00000
    126      -1.6379      2.00000
    127       1.3295      0.00000
    128       1.4130      0.00000
```

```
 k-point     4 :       0.4000    0.5000    0.0000
  band No.  band energies     occupation
    249      -1.6200      1.00000
    250      -1.5874      1.00000
    251      -1.5277      1.00000
    252      -1.5103      1.00000
    253       1.3563      0.00000
    254       1.3581      0.00000
    255       1.3717      0.00000
    256       1.3745      0.00000
 k-point     1 :       0.0000    0.0000    0.0000
  band No.  band energies     occupation
    249      -1.6657      1.00000
    250      -1.6657      1.00000
    251      -1.6191      1.00000
    252      -1.6191      1.00000
    253       1.3343      0.00000
    254       1.3343      0.00000
    255       1.4214      0.00000
    256       1.4214      0.00000
```

The gap goes from 1.3295 − (-1.5626) = 2.892 eV to 1.3343 − (-1.5103) = 2.845 eV, a change of -0.048 eV. Added to HSE06's gap, that gives 4.13 eV. The spectrum below leaves the coupling out.

#### Which transitions are allowed

A transition's oscillator strength along an axis is f = ΔE |r|² / (ħ²/2m), with r the dipole between its two states, read from VASP's file WAVEDER. It is added up over degenerate levels, for one spin. ħ²/2m is 3.810 eV Å². Here and below, physical constants are CODATA's. V1 is the highest filled band and C1 the lowest empty one. Here a transition counts as allowed if f reaches 0.05 along some axis, as forbidden if it stays under 0.001, and as weak in between. These are the lowest at the points of the further run, among those from at most the 11 highest filled bands to at most the 7 lowest empty ones, with r²SCAN+rVV10's own energies.

At (0.5, 0.5, 0.5):

| ΔE (eV) | From | To | r² along x, y, z (Å²) | f along x | f along y | f along z | Kind |
| --- | --- | --- | --- | --- | --- | --- | --- |
| 2.855 | V1 (Cl p 85% and Xe p 15%) | C1 (Cl p 86% and Cl s 10%) | 0.0012, 0.0001, 0.0003 | 0.0009 | 0.0001 | 0.0003 | forbidden |
| 2.892 | V1 (Cl p 85% and Xe p 15%) | C2 (Cl p 84%) | 0.0013, 0.0013, 0.0005 | 0.0010 | 0.0010 | 0.0004 | weak |
| 2.907 | V1 (Cl p 85% and Xe p 15%) | C3 (Cl p 87%) | 0.0001, 0.0000, 0.0001 | 0.0001 | 0.0000 | 0.0001 | forbidden |
| 2.915 | V2 (Cl p 90%) | C1 (Cl p 86% and Cl s 10%) | 0.0026, 0.0013, 0.0009 | 0.0020 | 0.0010 | 0.0007 | weak |
| 2.935 | V1 (Cl p 85% and Xe p 15%) | C4 (Cl p 86%) | 0.0006, 0.0007, 0.0000 | 0.0005 | 0.0005 | 0.0000 | forbidden |
| 2.952 | V2 (Cl p 90%) | C2 (Cl p 84%) | 0.0006, 0.0002, 0.0002 | 0.0004 | 0.0001 | 0.0002 | forbidden |
| 2.967 | V2 (Cl p 90%) | C3 (Cl p 87%) | 0.0009, 0.0000, 0.0020 | 0.0007 | 0.0000 | 0.0016 | weak |
| 2.978 | V3 (Cl p 96%) | C1 (Cl p 86% and Cl s 10%) | 0.0001, 0.0000, 0.0003 | 0.0001 | 0.0000 | 0.0003 | forbidden |
| 2.995 | V2 (Cl p 90%) | C4 (Cl p 86%) | 0.0003, 0.0000, 0.0016 | 0.0002 | 0.0000 | 0.0012 | weak |
| 3.014 | V3 (Cl p 96%) | C2 (Cl p 84%) | 0.0001, 0.0002, 0.0009 | 0.0001 | 0.0002 | 0.0008 | forbidden |
| 3.018 | V4 (Cl p 92%) | C1 (Cl p 86% and Cl s 10%) | 0.0001, 0.0000, 0.0001 | 0.0001 | 0.0000 | 0.0000 | forbidden |
| 3.029 | V3 (Cl p 96%) | C3 (Cl p 87%) | 0.0000, 0.0006, 0.0009 | 0.0000 | 0.0005 | 0.0007 | forbidden |

At (0.4, 0.5, 0):

| ΔE (eV) | From | To | r² along x, y, z (Å²) | f along x | f along y | f along z | Kind |
| --- | --- | --- | --- | --- | --- | --- | --- |
| 2.903 | V1 (Cl p 86% and Xe p 14%) | C1 (Cl p 86%) | 0.0010, 0.0004, 0.0007 | 0.0007 | 0.0003 | 0.0005 | forbidden |
| 2.918 | V1 (Cl p 86% and Xe p 14%) | C2 (Cl p 86%) | 0.0004, 0.0006, 0.0001 | 0.0003 | 0.0005 | 0.0001 | forbidden |
| 2.940 | V1 (Cl p 86% and Xe p 14%) | C3 (Cl p 85%) | 0.0023, 0.0011, 0.0001 | 0.0017 | 0.0009 | 0.0001 | weak |
| 2.952 | V2 (Cl p 91%) | C1 (Cl p 86%) | 0.0006, 0.0010, 0.0008 | 0.0005 | 0.0007 | 0.0006 | forbidden |
| 2.968 | V2 (Cl p 91%) | C2 (Cl p 86%) | 0.0000, 0.0008, 0.0000 | 0.0000 | 0.0006 | 0.0000 | forbidden |
| 2.982 | V1 (Cl p 86% and Xe p 14%) | C4 (Cl p 87%) | 0.0007, 0.0000, 0.0011 | 0.0005 | 0.0000 | 0.0009 | forbidden |
| 2.989 | V2 (Cl p 91%) | C3 (Cl p 85%) | 0.0003, 0.0000, 0.0003 | 0.0002 | 0.0000 | 0.0002 | forbidden |
| 3.009 | V3 (Cl p 95%) | C1 (Cl p 86%) | 0.0004, 0.0000, 0.0002 | 0.0003 | 0.0000 | 0.0002 | forbidden |
| 3.025 | V3 (Cl p 95%) | C2 (Cl p 86%) | 0.0000, 0.0007, 0.0002 | 0.0000 | 0.0006 | 0.0001 | forbidden |
| 3.031 | V2 (Cl p 91%) | C4 (Cl p 87%) | 0.0010, 0.0000, 0.0000 | 0.0008 | 0.0000 | 0.0000 | forbidden |
| 3.046 | V3 (Cl p 95%) | C3 (Cl p 85%) | 0.0011, 0.0001, 0.0008 | 0.0009 | 0.0001 | 0.0006 | forbidden |
| 3.046 | V4 (Cl p 96%) | C1 (Cl p 86%) | 0.0002, 0.0004, 0.0008 | 0.0002 | 0.0003 | 0.0006 | forbidden |

At Γ:

| ΔE (eV) | From | To | r² along x, y, z (Å²) | f along x | f along y | f along z | Kind |
| --- | --- | --- | --- | --- | --- | --- | --- |
| 2.955 | V1 (Cl p 92%) | C1 (Cl p 85%) | 0.0006, 0.0002, 0.0011 | 0.0004 | 0.0002 | 0.0008 | forbidden |
| 3.001 | V2 (Cl p 95%) | C1 (Cl p 85%) | 0.0000, 0.0014, 0.0000 | 0.0000 | 0.0011 | 0.0000 | weak |
| 3.042 | V1 (Cl p 92%) | C2 (Cl p 86%) | 0.0001, 0.0002, 0.0000 | 0.0001 | 0.0001 | 0.0000 | forbidden |
| 3.058 | V3 (Cl p 92%) | C1 (Cl p 85%) | 0.0000, 0.0002, 0.0002 | 0.0000 | 0.0002 | 0.0002 | forbidden |
| 3.088 | V2 (Cl p 95%) | C2 (Cl p 86%) | 0.0001, 0.0003, 0.0008 | 0.0001 | 0.0003 | 0.0006 | forbidden |
| 3.136 | V1 (Cl p 92%) | C3 (Cl p 87%) | 0.0001, 0.0001, 0.0001 | 0.0001 | 0.0001 | 0.0001 | forbidden |
| 3.136 | V4 (Cl p 92%) | C1 (Cl p 85%) | 0.0000, 0.0014, 0.0004 | 0.0000 | 0.0012 | 0.0003 | weak |
| 3.145 | V3 (Cl p 92%) | C2 (Cl p 86%) | 0.0023, 0.0005, 0.0019 | 0.0019 | 0.0004 | 0.0016 | weak |
| 3.163 | V1 (Cl p 92%) | C4 (Cl p 89%) | 0.0001, 0.0001, 0.0000 | 0.0000 | 0.0001 | 0.0000 | forbidden |
| 3.169 | V5 (Cl p 95%) | C1 (Cl p 85%) | 0.0000, 0.0001, 0.0000 | 0.0000 | 0.0001 | 0.0000 | forbidden |
| 3.180 | V6 (Cl p 92%) | C1 (Cl p 85%) | 0.0000, 0.0016, 0.0003 | 0.0000 | 0.0013 | 0.0003 | weak |
| 3.182 | V2 (Cl p 95%) | C3 (Cl p 87%) | 0.0000, 0.0002, 0.0000 | 0.0000 | 0.0001 | 0.0000 | forbidden |

The lowest transition, at (0.5, 0.5, 0.5), goes from Cl p 85% and Xe p 15% to Cl p 86% and Cl s 10%. It is forbidden. None of the transitions listed is allowed.

#### The spectrum

These are rows of VASP's imaginary part, every 0.1 eV and then every 0.5, on the 6×2×2 mesh, from just under the gap, before any shift.

```
  frequency dependent IMAGINARY DIELECTRIC FUNCTION (independent particle, no local field effects) density-density
     E(ev)      X         Y         Z        XY        YZ        ZX
    2.600000    0.000000    0.000000    0.000000    0.000000    0.000000    0.000000
    2.700000    0.000000    0.000000    0.000000    0.000000    0.000000    0.000000
    2.800000    0.000000    0.000000    0.000000    0.000000    0.000000    0.000000
    2.900000    0.006775    0.005175    0.004420   -0.004313   -0.000607   -0.001028
    3.000000    0.017108    0.014461    0.013042   -0.006525   -0.000029   -0.001156
    3.100000    0.044906    0.026051    0.046435   -0.013777   -0.006312    0.004223
    3.200000    0.252275    0.305903    0.207580   -0.118742   -0.155392    0.067097
    3.300000    0.607218    0.479257    0.360977   -0.258635   -0.208036    0.064060
    3.400000    0.803949    0.620619    1.072416    0.125750    0.153065    0.438535
    3.500000    2.179128    0.917953    0.753463   -0.859296   -0.507346    0.389753
    3.600000    1.450593    0.765556    0.913936   -0.320415   -0.211090    0.465480
    3.700000    1.165181    0.660545    0.762213   -0.273225   -0.139065    0.465953
    3.800000    0.901374    0.804692    0.879633    0.199468    0.348006    0.318167
    3.900000    0.563296    0.498992    0.429640   -0.042463    0.121323    0.228637
    4.000000    1.762117    0.853707    0.995299   -0.847129   -0.702427    0.943013
    4.100000    0.756560    0.650673    0.516011   -0.345129   -0.260556    0.341301
    4.200000    1.780856    1.086764    1.009578   -0.444196   -0.641221    0.039562
    4.300000    1.087086    0.743955    0.650914   -0.300443   -0.396560    0.281251
    4.400000    2.482466    1.539349    1.455906   -1.163056   -0.515457    1.329453
    4.500000    2.891378    1.739396    1.458247   -1.603141   -0.890635    1.605922
    4.600000    3.487595    2.491171    1.450267   -2.283672   -1.408536    1.375001
    4.700000    2.962195    1.964691    1.274361   -1.441994   -1.061956    0.629032
    4.800000    1.983014    1.402283    1.139458   -0.496746   -0.682391    0.014594
    4.900000    1.037760    0.831742    0.602367   -0.171049   -0.315666    0.036619
    5.000000    0.782538    0.643659    0.714657    0.020821   -0.150243    0.203624
    5.100000    1.421064    1.061219    0.860332    0.504285   -0.350531   -0.440828
    5.200000    0.555150    0.455507    0.362323    0.017296   -0.173747   -0.004900
    5.300000    0.519028    0.352009    1.060173    0.086545    0.259681    0.475949
    5.400000    0.112310    0.101708    0.106240   -0.046027   -0.006399    0.015606
    5.500000    0.186879    0.183808    0.183535   -0.074366   -0.013939    0.111789
    5.600000    0.140031    0.089125    0.117940   -0.026356   -0.031355    0.025946
    5.700000    0.137020    0.107289    0.085874   -0.061959   -0.014835    0.051270
    5.800000    0.255921    0.058356    0.192396    0.035149   -0.045013   -0.100005
    5.900000    0.824128    0.193505    0.560339    0.272691   -0.238345   -0.590553
    6.000000    0.303191    0.208104    0.251370    0.064369   -0.063855   -0.120508
    6.100000    0.255742    0.271962    0.206300   -0.017400   -0.120838   -0.063003
    6.200000    0.622818    0.661960    0.486026   -0.117978    0.098859    0.247351
    6.300000    0.694360    0.451799    0.310147   -0.293406   -0.214150    0.114481
    6.400000    0.905472    0.555343    0.371892   -0.217632    0.114210    0.140412
    6.500000    0.717900    0.466978    0.465014   -0.102837    0.135701    0.273985
    6.600000    0.419775    0.497691    0.435008    0.021362    0.198013   -0.004922
    6.700000    0.601564    0.393872    0.356341   -0.059625    0.072835   -0.030117
    6.800000    0.139573    0.316033    0.370428    0.073986    0.277972    0.154324
    6.900000    0.121063    0.117853    0.113825    0.027289    0.051999   -0.029438
    7.000000    0.060423    0.099449    0.074508   -0.009047    0.036635    0.026248
    7.100000    0.057547    0.057160    0.047208   -0.036003   -0.005648    0.023991
    7.200000    0.083611    0.087790    0.086713   -0.015912    0.027371    0.038959
    7.300000    0.089596    0.086581    0.086166   -0.022216    0.007034    0.030687
    7.400000    0.111552    0.118197    0.122534   -0.019925    0.008373    0.038749
    7.500000    0.125183    0.175920    0.155830   -0.004527    0.021409    0.044026
    7.600000    0.144571    0.173224    0.192710   -0.002077    0.019049    0.033600
    7.700000    0.155054    0.195066    0.239903   -0.013763    0.014223    0.026447
    7.800000    0.224167    0.278935    0.323517    0.013982    0.038788    0.022829
    7.900000    0.481091    0.557028    0.586279    0.079125    0.100764    0.116713
    8.000000    0.801823    0.715787    0.797147    0.083910    0.028654    0.195271
    8.100000    2.334408    1.138342    1.357608   -0.580592   -0.266187    0.629815
    8.200000    2.470418    1.334035    1.285381   -0.776812   -0.370376    0.514831
    8.300000    8.206842    2.853890    2.293391   -2.871872   -0.748510    0.163670
    8.400000   12.064413    6.252008    4.364239   -4.721605   -0.694684    2.120326
    8.500000   11.702785    8.005396    6.406057   -3.987264   -1.981767    4.653575
    8.600000    3.027577    2.511485    2.861393   -0.149413   -0.457700   -0.223023
    8.700000    2.048283    2.200529    2.606753    0.171528    0.173197    0.466392
    8.800000    1.875077    2.355941    2.505237    0.357734    0.519276    0.167535
    8.900000    2.117127    1.821889    1.864329    0.222935    0.075891   -0.047428
    9.000000    2.637905    2.016520    2.233819    0.258626    0.059670   -0.052455
    9.100000    2.876853    2.157869    2.382138    0.114866    0.181764   -0.122512
    9.200000    3.040195    2.236654    2.460736    0.168322    0.212570   -0.076602
    9.300000    3.586567    2.469233    2.680431    0.129268    0.127495   -0.084231
    9.400000    3.629562    2.789022    3.028224    0.067558   -0.005068    0.061046
    9.500000    3.637128    3.327460    3.348687    0.115787    0.086390    0.099337
    9.600000    3.875322    3.244131    3.389847    0.017438    0.238502    0.004193
    9.700000    3.954943    3.000024    3.277964   -0.013925    0.123279   -0.020177
    9.800000    4.089133    3.503554    3.405507    0.030664    0.162913    0.033624
    9.900000    3.677343    3.687373    3.461260   -0.012962    0.050945    0.032330
   10.000000    3.633797    3.714556    3.625207   -0.060644    0.093753   -0.045197
   10.100000    3.756087    4.281706    3.957863   -0.294379    0.269336   -0.060875
   10.200000    3.726118    4.103798    3.783665   -0.235079    0.139985    0.108635
   10.300000    4.347045    4.302225    4.048889   -0.213642   -0.038811    0.083979
   10.400000    4.501489    3.971047    4.050070   -0.029081    0.121620    0.041288
   10.500000    4.318811    3.883195    3.791781   -0.135541    0.153360    0.002270
   10.600000    4.668639    4.123512    4.008824   -0.039164   -0.133111   -0.136597
   10.700000    4.803774    4.043433    4.093318   -0.239032   -0.211914    0.063120
   10.800000    4.652542    4.157696    4.124448   -0.090946    0.017032    0.052343
   10.900000    4.746097    4.445968    4.063335    0.037735    0.028808   -0.098769
   11.000000    4.394860    4.357458    4.312015   -0.029976    0.128340   -0.151584
   11.100000    4.090277    4.283512    4.110813    0.097790    0.101590    0.085011
   11.200000    4.070554    4.511580    4.410583    0.013270   -0.220765    0.119079
   11.300000    4.003871    4.222455    4.392321   -0.163661    0.141730   -0.032453
   11.400000    3.835643    4.359145    4.791556   -0.125273   -0.121998   -0.123195
   11.500000    3.594050    4.106202    4.207498   -0.040549   -0.195901   -0.133251
   11.600000    3.536798    4.235327    3.920657   -0.125559   -0.201028   -0.037619
   11.700000    3.497936    3.436121    3.715200   -0.116258   -0.083447    0.003723
   11.800000    3.346583    3.290381    3.350194   -0.197532   -0.145947    0.094273
   11.900000    3.143250    3.112596    3.276488   -0.101478   -0.208346   -0.074666
   12.000000    3.360053    3.128752    3.275144   -0.050337   -0.253895    0.199860
   12.100000    3.148646    3.257272    3.106670   -0.139574   -0.113361    0.063207
   12.200000    3.229231    3.201589    3.136031   -0.334680   -0.145975    0.153294
   12.300000    3.172777    3.181206    3.192051   -0.185752   -0.102457    0.078189
   12.400000    2.932877    3.126899    3.134639   -0.103361   -0.037344    0.131303
   12.500000    2.924874    3.007507    2.984822   -0.110554   -0.134149    0.059001
   12.600000    2.923558    2.863421    2.813614   -0.061393    0.048964    0.042082
   12.700000    2.704920    2.962491    2.738199   -0.068173   -0.038519   -0.089182
   12.800000    2.748834    2.883617    2.841116   -0.060737   -0.021711   -0.082446
   13.000000    2.547468    2.566649    2.609083    0.007742    0.031175   -0.047654
   13.500000    2.108948    2.150425    2.175652   -0.030003    0.037954   -0.082251
   14.000000    2.047157    2.094786    2.051475    0.089387    0.059987   -0.079731
   14.500000    1.854467    2.017210    1.941144    0.259340    0.040751   -0.102255
   15.000000    1.691078    1.889558    1.863430    0.199041   -0.026436   -0.080157
   15.500000    1.427098    1.670772    1.702270    0.204693    0.062513   -0.084377
   16.000000    1.261289    1.604763    1.501638    0.190472    0.088149   -0.076742
   16.500000    1.169847    1.349876    1.440130    0.157529    0.074646   -0.153994
   17.000000    1.023539    1.177393    1.295876    0.135216    0.031349   -0.115324
   17.500000    0.937242    1.133525    1.137581    0.121855    0.101696   -0.108842
   18.000000    0.767909    0.949196    0.942050    0.068287    0.082077   -0.073303
   18.500000    0.662929    0.822938    0.811210    0.096563    0.076401   -0.066560
   19.000000    0.601922    0.753811    0.720427    0.088809    0.029358   -0.060919
   19.500000    0.513981    0.634153    0.577070    0.054952    0.032386   -0.050914
   20.000000    0.442488    0.514487    0.520199    0.035209    0.006243   -0.045054
   20.500000    0.444855    0.496059    0.515430    0.022859   -0.000025   -0.021294
   21.000000    0.355814    0.415772    0.427734    0.033526    0.020343   -0.021502
   21.500000    0.301039    0.368941    0.378047    0.033928    0.011005   -0.033276
   22.000000    0.268951    0.331113    0.332415    0.025372    0.018469   -0.020662
   22.500000    0.232956    0.295691    0.290669    0.022774    0.011930   -0.009440
   23.000000    0.212856    0.259780    0.255219    0.013773    0.003561   -0.007919
   23.500000    0.195216    0.211820    0.222689    0.010114    0.006699   -0.004360
```

Every transition under 30 eV was moved up by the 1.322 eV that brings the gap to HSE06's, with its dipole kept, and ε₁ was found again. That takes the mean static permittivity from 2.97 to 2.72, with principal values from 2.54 to 3.02.

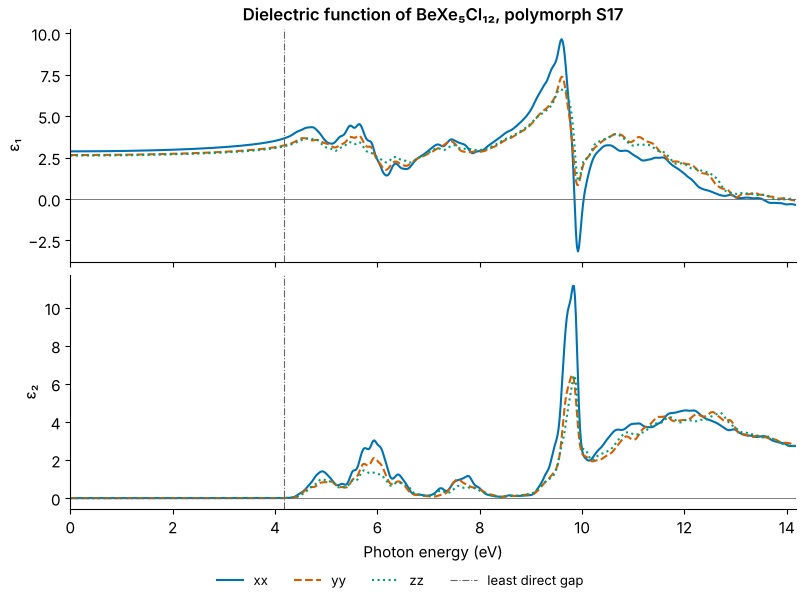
The real (top) and imaginary (bottom) diagonal parts of the dielectric tensor from independent transitions in r²SCAN+rVV10, moved up by 1.32 eV to HSE06's gap, smoothed by 0.05 eV.

The table gives the tensor that results, in the axes above, each value as a mean over 0.02 eV. The complex index is n + ik = √ε, the absorption coefficient is α = 4πk/λ, and the reflectance face on is |(√ε − 1)/(√ε + 1)|². In the table n, k and α are those of the mean of the tensor's diagonal, and R is the mean over its three principal polarisations.

| Energy (eV) | ε₁ xx | ε₁ yy | ε₁ zz | ε₁ xy | ε₁ xz | ε₁ yz | ε₂ xx | ε₂ yy | ε₂ zz | ε₂ xy | ε₂ xz | ε₂ yz | n | k | α (1/µm) | R (%) |
| --- | --- | --- | --- | --- | --- | --- | --- | --- | --- | --- | --- | --- | --- | --- | --- | --- |
| 0.0 | 2.88 | 2.65 | 2.62 | -0.16 | 0.13 | -0.10 | 0.00 | 0.00 | 0.00 | 0.00 | 0.00 | 0.00 | 1.648 | 0.000 | 0.00 | 6.0 |
| 0.5 | 2.88 | 2.66 | 2.63 | -0.16 | 0.13 | -0.10 | 0.00 | 0.00 | 0.00 | 0.00 | 0.00 | 0.00 | 1.650 | 0.000 | 0.00 | 6.0 |
| 1.0 | 2.90 | 2.67 | 2.64 | -0.17 | 0.13 | -0.10 | 0.00 | 0.00 | 0.00 | 0.00 | 0.00 | 0.00 | 1.654 | 0.000 | 0.00 | 6.1 |
| 1.5 | 2.93 | 2.69 | 2.66 | -0.17 | 0.14 | -0.11 | 0.00 | 0.00 | 0.00 | 0.00 | 0.00 | 0.00 | 1.662 | 0.000 | 0.00 | 6.2 |
| 2.0 | 2.97 | 2.73 | 2.69 | -0.18 | 0.15 | -0.11 | 0.00 | 0.00 | 0.00 | 0.00 | 0.00 | 0.00 | 1.673 | 0.000 | 0.00 | 6.3 |
| 2.5 | 3.04 | 2.78 | 2.74 | -0.19 | 0.16 | -0.12 | 0.00 | 0.00 | 0.00 | 0.00 | 0.00 | 0.00 | 1.689 | 0.000 | 0.00 | 6.6 |
| 3.0 | 3.13 | 2.85 | 2.81 | -0.21 | 0.18 | -0.14 | 0.00 | 0.00 | 0.00 | 0.00 | 0.00 | 0.00 | 1.711 | 0.000 | 0.00 | 6.9 |
| 3.2 | 3.18 | 2.88 | 2.84 | -0.22 | 0.19 | -0.14 | 0.00 | 0.00 | 0.00 | 0.00 | 0.00 | 0.00 | 1.723 | 0.000 | 0.00 | 7.0 |
| 3.3 | 3.21 | 2.90 | 2.86 | -0.23 | 0.19 | -0.15 | 0.00 | 0.00 | 0.00 | 0.00 | 0.00 | 0.00 | 1.729 | 0.000 | 0.00 | 7.1 |
| 3.4 | 3.24 | 2.93 | 2.88 | -0.23 | 0.20 | -0.15 | 0.00 | 0.00 | 0.00 | 0.00 | 0.00 | 0.00 | 1.736 | 0.000 | 0.00 | 7.2 |
| 3.5 | 3.27 | 2.95 | 2.90 | -0.24 | 0.21 | -0.16 | 0.00 | 0.00 | 0.00 | 0.00 | 0.00 | 0.00 | 1.744 | 0.000 | 0.00 | 7.3 |
| 3.6 | 3.30 | 2.98 | 2.93 | -0.25 | 0.22 | -0.16 | 0.00 | 0.00 | 0.00 | 0.00 | 0.00 | 0.00 | 1.752 | 0.000 | 0.00 | 7.4 |
| 3.7 | 3.35 | 3.01 | 2.96 | -0.26 | 0.23 | -0.17 | 0.00 | 0.00 | 0.00 | 0.00 | 0.00 | 0.00 | 1.762 | 0.000 | 0.00 | 7.6 |
| 3.8 | 3.39 | 3.04 | 2.99 | -0.27 | 0.24 | -0.18 | 0.00 | 0.00 | 0.00 | 0.00 | 0.00 | 0.00 | 1.772 | 0.000 | 0.00 | 7.7 |
| 3.9 | 3.44 | 3.08 | 3.03 | -0.28 | 0.25 | -0.19 | 0.00 | 0.00 | 0.00 | 0.00 | 0.00 | 0.00 | 1.784 | 0.000 | 0.00 | 7.9 |
| 4.0 | 3.51 | 3.12 | 3.07 | -0.30 | 0.26 | -0.20 | 0.00 | 0.00 | 0.00 | 0.00 | 0.00 | 0.00 | 1.798 | 0.000 | 0.00 | 8.1 |
| 4.1 | 3.58 | 3.18 | 3.12 | -0.31 | 0.28 | -0.22 | 0.00 | 0.00 | 0.00 | 0.00 | 0.00 | 0.00 | 1.815 | 0.000 | 0.00 | 8.3 |
| 4.2 | 3.68 | 3.25 | 3.19 | -0.34 | 0.30 | -0.23 | 0.00 | 0.00 | 0.00 | 0.00 | 0.00 | 0.00 | 1.837 | 0.001 | 0.04 | 8.6 |
| 4.3 | 3.80 | 3.34 | 3.27 | -0.36 | 0.34 | -0.27 | 0.02 | 0.01 | 0.01 | -0.01 | 0.00 | 0.00 | 1.862 | 0.003 | 0.14 | 9.0 |
| 4.4 | 4.01 | 3.45 | 3.39 | -0.40 | 0.37 | -0.30 | 0.05 | 0.04 | 0.05 | -0.01 | 0.00 | -0.02 | 1.901 | 0.012 | 0.55 | 9.6 |
| 4.5 | 4.10 | 3.71 | 3.55 | -0.53 | 0.45 | -0.41 | 0.26 | 0.14 | 0.12 | -0.04 | 0.00 | -0.05 | 1.946 | 0.044 | 2.02 | 10.2 |
| 4.6 | 4.33 | 3.64 | 3.63 | -0.48 | 0.44 | -0.36 | 0.42 | 0.37 | 0.32 | -0.13 | 0.06 | -0.17 | 1.968 | 0.093 | 4.34 | 10.6 |
| 4.7 | 4.33 | 3.49 | 3.76 | -0.38 | 0.73 | -0.09 | 0.74 | 0.63 | 0.63 | -0.18 | 0.08 | -0.34 | 1.972 | 0.169 | 8.04 | 10.9 |
| 4.8 | 4.26 | 3.62 | 3.51 | -0.69 | 0.52 | -0.48 | 1.23 | 0.58 | 0.59 | -0.41 | 0.21 | -0.32 | 1.959 | 0.204 | 9.93 | 10.8 |
| 4.9 | 3.88 | 3.44 | 3.28 | -0.28 | 0.43 | 0.10 | 1.53 | 0.86 | 1.03 | -0.32 | 0.57 | -0.26 | 1.903 | 0.299 | 14.87 | 10.6 |
| 5.0 | 3.42 | 3.28 | 3.02 | -0.18 | 0.18 | -0.07 | 1.32 | 0.81 | 0.91 | -0.40 | 0.58 | -0.16 | 1.821 | 0.278 | 14.08 | 9.5 |
| 5.1 | 3.34 | 3.20 | 3.11 | -0.09 | 0.20 | 0.00 | 1.08 | 1.12 | 1.19 | 0.13 | 0.51 | 0.45 | 1.820 | 0.310 | 16.03 | 9.7 |
| 5.2 | 3.49 | 3.07 | 2.81 | -0.58 | 0.18 | -0.59 | 0.61 | 0.70 | 0.64 | 0.04 | 0.27 | 0.29 | 1.778 | 0.182 | 9.61 | 8.4 |
| 5.3 | 4.00 | 3.34 | 3.25 | -0.60 | 0.32 | -0.75 | 0.98 | 0.58 | 0.71 | -0.51 | 0.64 | -0.39 | 1.890 | 0.201 | 10.80 | 9.9 |
| 5.4 | 4.17 | 3.54 | 3.35 | -0.62 | 0.25 | -0.59 | 0.52 | 0.49 | 0.47 | -0.22 | 0.22 | -0.17 | 1.924 | 0.128 | 7.01 | 10.0 |
| 5.5 | 4.72 | 3.99 | 3.49 | -0.89 | 0.65 | -0.78 | 1.89 | 1.22 | 1.12 | -0.55 | 0.49 | -0.68 | 2.045 | 0.344 | 19.20 | 12.5 |
| 5.6 | 4.36 | 3.70 | 3.32 | -1.07 | 0.88 | -0.40 | 1.26 | 0.89 | 0.74 | -0.25 | 0.22 | -0.47 | 1.963 | 0.246 | 13.94 | 10.9 |
| 5.7 | 4.37 | 3.58 | 3.29 | -1.06 | 0.79 | -0.37 | 2.97 | 2.20 | 1.66 | -1.43 | 1.34 | -0.89 | 2.017 | 0.564 | 32.60 | 13.5 |
| 5.8 | 3.45 | 3.00 | 2.81 | -0.51 | 0.01 | -0.26 | 2.39 | 1.51 | 1.32 | -1.23 | 1.22 | -0.72 | 1.821 | 0.478 | 28.13 | 11.3 |
| 5.9 | 3.91 | 3.54 | 2.90 | -0.78 | 0.01 | -0.47 | 3.11 | 2.02 | 1.40 | -1.88 | 1.26 | -1.15 | 1.940 | 0.562 | 33.59 | 13.2 |
| 6.0 | 2.57 | 2.40 | 2.59 | 0.58 | -0.72 | 0.18 | 2.13 | 1.50 | 1.14 | -0.86 | 0.65 | -0.63 | 1.658 | 0.480 | 29.17 | 11.1 |
| 6.1 | 1.09 | 1.63 | 2.10 | 1.58 | -1.10 | 0.78 | 2.45 | 1.70 | 1.26 | -0.74 | 0.21 | -1.01 | 1.419 | 0.636 | 39.29 | 16.4 |
| 6.2 | 0.95 | 1.69 | 1.99 | 0.86 | -0.34 | 0.80 | 1.53 | 0.95 | 0.94 | -0.06 | -0.12 | -0.47 | 1.315 | 0.433 | 27.23 | 10.1 |
| 6.3 | 2.01 | 2.23 | 2.62 | 0.78 | -0.35 | 0.49 | 0.94 | 0.70 | 0.63 | -0.19 | 0.21 | -0.23 | 1.532 | 0.248 | 15.83 | 6.6 |
| 6.4 | 2.23 | 2.37 | 2.49 | 0.74 | -0.51 | 0.45 | 1.50 | 0.95 | 0.84 | 0.12 | -0.07 | -0.45 | 1.575 | 0.348 | 22.55 | 7.8 |
| 6.5 | 1.75 | 2.03 | 2.20 | 0.37 | -0.24 | 0.41 | 1.03 | 0.82 | 0.90 | 0.07 | 0.49 | 0.17 | 1.447 | 0.316 | 20.84 | 5.4 |
| 6.6 | 1.76 | 2.01 | 2.32 | -0.04 | -0.25 | 0.37 | 0.65 | 0.41 | 0.90 | 0.07 | 0.36 | 0.14 | 1.443 | 0.226 | 15.12 | 4.3 |
| 6.7 | 2.18 | 2.24 | 2.16 | 0.04 | -0.32 | 0.18 | 0.23 | 0.25 | 0.36 | -0.04 | 0.13 | 0.10 | 1.484 | 0.095 | 6.43 | 4.0 |
| 6.8 | 2.52 | 2.52 | 2.54 | 0.03 | -0.19 | 0.15 | 0.28 | 0.26 | 0.34 | 0.01 | 0.22 | 0.13 | 1.592 | 0.092 | 6.37 | 5.4 |
| 6.9 | 2.67 | 2.59 | 2.61 | 0.07 | -0.28 | 0.13 | 0.16 | 0.09 | 0.12 | -0.05 | 0.06 | -0.03 | 1.620 | 0.039 | 2.74 | 5.6 |
| 7.0 | 2.93 | 2.74 | 2.78 | 0.01 | -0.25 | 0.07 | 0.13 | 0.13 | 0.10 | -0.06 | 0.05 | -0.01 | 1.679 | 0.036 | 2.58 | 6.4 |
| 7.1 | 3.18 | 2.90 | 2.99 | 0.06 | -0.30 | 0.05 | 0.20 | 0.05 | 0.14 | 0.03 | -0.07 | -0.03 | 1.739 | 0.037 | 2.68 | 7.3 |
| 7.2 | 3.46 | 3.13 | 3.16 | 0.05 | -0.31 | -0.03 | 0.47 | 0.13 | 0.37 | 0.08 | -0.28 | -0.11 | 1.805 | 0.089 | 6.52 | 8.4 |
| 7.3 | 3.09 | 3.21 | 2.88 | -0.25 | 0.26 | 0.19 | 0.39 | 0.23 | 0.28 | 0.06 | -0.19 | -0.14 | 1.752 | 0.086 | 6.34 | 7.6 |
| 7.4 | 3.59 | 3.61 | 3.14 | -0.50 | 0.33 | 0.07 | 0.43 | 0.43 | 0.28 | -0.14 | -0.05 | -0.20 | 1.859 | 0.103 | 7.70 | 9.1 |
| 7.5 | 3.37 | 3.20 | 3.26 | -0.02 | 0.29 | 0.39 | 0.89 | 0.81 | 0.50 | -0.33 | 0.16 | -0.20 | 1.821 | 0.202 | 15.33 | 9.0 |
| 7.6 | 3.41 | 2.60 | 2.83 | -0.19 | 0.08 | -0.23 | 1.23 | 1.19 | 0.80 | -0.43 | 0.44 | 0.08 | 1.744 | 0.308 | 23.76 | 8.7 |
| 7.7 | 3.16 | 2.67 | 2.92 | 0.11 | -0.05 | 0.18 | 1.05 | 0.64 | 0.50 | -0.30 | 0.27 | 0.06 | 1.721 | 0.212 | 16.51 | 7.7 |
| 7.8 | 2.81 | 2.75 | 2.98 | 0.27 | -0.24 | 0.25 | 1.88 | 0.74 | 0.71 | -0.65 | 0.76 | -0.20 | 1.718 | 0.323 | 25.55 | 9.5 |
| 7.9 | 2.83 | 2.87 | 2.94 | 0.09 | -0.24 | 0.09 | 0.70 | 0.61 | 0.61 | -0.06 | 0.13 | 0.22 | 1.707 | 0.187 | 14.97 | 7.3 |
| 8.0 | 2.88 | 2.84 | 2.95 | 0.08 | -0.13 | 0.03 | 0.59 | 0.44 | 0.37 | -0.11 | 0.03 | 0.05 | 1.706 | 0.137 | 11.10 | 7.1 |
| 8.1 | 3.03 | 2.88 | 3.03 | 0.06 | -0.04 | 0.06 | 0.29 | 0.33 | 0.32 | 0.06 | -0.05 | 0.10 | 1.729 | 0.090 | 7.39 | 7.2 |
| 8.2 | 3.30 | 3.08 | 3.15 | -0.04 | -0.06 | -0.01 | 0.18 | 0.20 | 0.13 | -0.07 | 0.06 | 0.03 | 1.784 | 0.047 | 3.93 | 8.0 |
| 8.3 | 3.50 | 3.17 | 3.25 | -0.13 | -0.01 | -0.10 | 0.05 | 0.11 | 0.09 | 0.01 | 0.03 | 0.06 | 1.819 | 0.023 | 1.91 | 8.4 |
| 8.4 | 3.72 | 3.36 | 3.44 | -0.12 | 0.01 | -0.06 | 0.09 | 0.08 | 0.05 | -0.06 | 0.04 | -0.02 | 1.873 | 0.019 | 1.62 | 9.2 |
| 8.5 | 4.00 | 3.58 | 3.63 | -0.17 | 0.07 | -0.05 | 0.07 | 0.07 | 0.08 | -0.01 | 0.04 | 0.03 | 1.933 | 0.019 | 1.64 | 10.1 |
| 8.6 | 4.09 | 3.65 | 3.73 | -0.13 | 0.02 | -0.06 | 0.20 | 0.16 | 0.13 | -0.09 | 0.09 | -0.01 | 1.956 | 0.041 | 3.56 | 10.5 |
| 8.7 | 4.36 | 3.86 | 3.92 | -0.20 | 0.07 | -0.07 | 0.10 | 0.11 | 0.11 | -0.02 | 0.04 | 0.01 | 2.012 | 0.027 | 2.35 | 11.3 |
| 8.8 | 4.63 | 4.05 | 4.09 | -0.24 | 0.10 | -0.09 | 0.12 | 0.16 | 0.15 | -0.01 | 0.04 | 0.02 | 2.063 | 0.034 | 3.06 | 12.0 |
| 8.9 | 4.95 | 4.22 | 4.31 | -0.32 | 0.14 | -0.11 | 0.14 | 0.18 | 0.17 | 0.00 | 0.03 | 0.01 | 2.119 | 0.038 | 3.47 | 12.8 |
| 9.0 | 5.36 | 4.48 | 4.52 | -0.39 | 0.20 | -0.13 | 0.15 | 0.20 | 0.25 | -0.01 | 0.04 | 0.00 | 2.188 | 0.046 | 4.17 | 13.8 |
| 9.1 | 5.97 | 4.86 | 4.89 | -0.47 | 0.37 | -0.14 | 0.24 | 0.27 | 0.32 | 0.00 | 0.03 | 0.04 | 2.290 | 0.060 | 5.53 | 15.3 |
| 9.2 | 6.31 | 5.16 | 5.03 | -0.69 | 0.26 | -0.30 | 0.64 | 0.60 | 0.62 | 0.00 | 0.22 | 0.08 | 2.349 | 0.132 | 12.27 | 16.2 |
| 9.3 | 6.43 | 5.27 | 5.19 | -0.71 | 0.07 | -0.38 | 1.70 | 1.19 | 0.87 | -0.54 | 0.50 | -0.10 | 2.388 | 0.262 | 24.73 | 17.2 |
| 9.4 | 8.04 | 5.81 | 5.67 | -1.50 | 0.40 | -0.74 | 2.16 | 1.36 | 1.01 | -0.76 | 0.54 | -0.24 | 2.568 | 0.294 | 28.04 | 19.3 |
| 9.5 | 7.85 | 6.24 | 6.25 | -1.19 | -0.03 | -0.71 | 3.52 | 1.66 | 1.43 | -1.39 | 0.97 | -0.59 | 2.637 | 0.417 | 40.19 | 21.1 |
| 9.6 | 11.42 | 8.01 | 6.29 | -2.69 | -0.06 | -0.25 | 4.66 | 2.60 | 4.37 | -1.40 | -0.13 | -1.65 | 2.999 | 0.646 | 62.88 | 26.4 |
| 9.7 | 8.09 | 5.74 | 7.24 | 0.19 | 1.21 | 1.00 | 9.38 | 5.09 | 4.70 | -2.60 | 0.80 | -0.43 | 2.874 | 1.112 | 109.30 | 28.8 |
| 9.8 | 5.29 | 4.70 | 5.50 | 0.74 | -0.11 | 0.06 | 8.72 | 7.65 | 5.50 | -2.84 | 2.71 | -0.56 | 2.655 | 1.373 | 136.41 | 29.9 |
| 9.9 | -8.16 | -0.32 | -1.91 | 1.58 | 1.41 | 2.66 | 4.51 | 4.43 | 4.48 | -0.65 | -0.95 | 0.65 | 1.047 | 2.136 | 214.31 | 51.4 |
| 10.0 | -0.45 | 2.02 | 2.43 | 1.57 | -0.21 | 0.97 | 1.84 | 1.97 | 2.02 | -0.06 | 0.15 | -0.23 | 1.359 | 0.717 | 72.62 | 20.6 |
| 10.1 | 1.16 | 2.52 | 2.39 | 1.32 | -0.71 | 0.93 | 1.77 | 1.99 | 2.19 | 0.23 | 0.11 | 0.09 | 1.559 | 0.637 | 65.18 | 15.1 |
| 10.2 | 2.34 | 2.89 | 3.07 | 0.92 | -0.48 | 0.58 | 2.06 | 1.84 | 1.85 | 0.16 | -0.02 | 0.02 | 1.751 | 0.547 | 56.55 | 11.7 |
| 10.3 | 2.85 | 3.16 | 3.39 | 0.59 | -0.53 | 0.33 | 2.49 | 1.99 | 2.19 | 0.25 | -0.04 | 0.13 | 1.868 | 0.595 | 62.15 | 13.0 |
| 10.4 | 3.17 | 3.54 | 3.51 | 0.48 | -0.31 | 0.44 | 2.65 | 2.07 | 2.32 | 0.12 | -0.16 | 0.13 | 1.942 | 0.604 | 63.64 | 13.9 |
| 10.5 | 3.16 | 3.62 | 3.67 | 0.38 | -0.24 | 0.32 | 3.13 | 2.32 | 2.54 | 0.22 | -0.05 | 0.23 | 1.983 | 0.671 | 71.46 | 15.2 |
| 10.6 | 3.23 | 3.91 | 3.90 | 0.29 | -0.18 | 0.21 | 3.39 | 2.43 | 2.58 | 0.17 | -0.07 | 0.14 | 2.038 | 0.687 | 73.84 | 16.1 |
| 10.7 | 2.95 | 3.91 | 3.88 | 0.25 | -0.14 | 0.13 | 3.61 | 2.81 | 3.03 | 0.08 | 0.02 | 0.05 | 2.044 | 0.771 | 83.60 | 17.3 |
| 10.8 | 2.95 | 3.93 | 3.72 | 0.24 | -0.13 | 0.24 | 3.55 | 3.17 | 3.44 | 0.03 | 0.14 | 0.12 | 2.053 | 0.825 | 90.33 | 18.0 |
| 10.9 | 2.95 | 3.42 | 3.36 | 0.14 | -0.31 | 0.13 | 3.87 | 3.25 | 3.49 | -0.04 | 0.03 | 0.14 | 2.005 | 0.882 | 97.40 | 18.3 |
| 11.0 | 2.62 | 3.46 | 3.16 | 0.13 | -0.26 | 0.05 | 3.92 | 2.98 | 3.17 | 0.01 | 0.03 | 0.15 | 1.954 | 0.859 | 95.76 | 17.6 |
| 11.1 | 2.53 | 3.88 | 3.31 | 0.21 | -0.20 | 0.16 | 3.94 | 3.20 | 3.21 | -0.13 | -0.02 | 0.19 | 1.996 | 0.865 | 97.28 | 18.2 |
| 11.2 | 2.24 | 3.59 | 3.26 | 0.18 | -0.22 | 0.11 | 3.71 | 3.70 | 3.41 | 0.00 | -0.02 | 0.12 | 1.967 | 0.917 | 104.04 | 18.7 |
| 11.3 | 2.33 | 3.41 | 3.26 | 0.04 | -0.13 | 0.09 | 3.76 | 3.80 | 3.72 | 0.04 | -0.10 | 0.10 | 1.975 | 0.951 | 108.97 | 19.2 |
| 11.4 | 2.48 | 3.35 | 3.06 | 0.02 | -0.15 | 0.04 | 3.62 | 3.96 | 3.86 | -0.12 | -0.03 | 0.12 | 1.974 | 0.966 | 111.61 | 19.3 |
| 11.5 | 2.31 | 2.77 | 2.83 | 0.22 | -0.13 | -0.02 | 3.87 | 4.28 | 3.83 | -0.19 | 0.12 | 0.09 | 1.927 | 1.037 | 120.81 | 20.1 |
| 11.6 | 2.61 | 2.71 | 2.86 | 0.26 | -0.11 | 0.04 | 4.14 | 4.30 | 3.97 | -0.16 | -0.03 | -0.09 | 1.959 | 1.056 | 124.13 | 20.7 |
| 11.7 | 2.23 | 2.16 | 2.39 | 0.22 | -0.17 | 0.14 | 4.55 | 4.47 | 4.27 | 0.00 | 0.09 | 0.08 | 1.901 | 1.164 | 138.09 | 22.2 |
| 11.8 | 1.88 | 2.21 | 1.97 | 0.15 | -0.16 | -0.07 | 4.61 | 4.05 | 4.25 | -0.02 | 0.02 | 0.22 | 1.840 | 1.169 | 139.86 | 22.0 |
| 11.9 | 1.80 | 2.26 | 2.19 | 0.35 | -0.16 | -0.22 | 4.63 | 4.12 | 3.91 | -0.11 | -0.12 | -0.05 | 1.843 | 1.145 | 138.11 | 21.6 |
| 12.0 | 1.63 | 2.08 | 2.13 | 0.08 | -0.02 | -0.01 | 4.72 | 4.18 | 4.09 | -0.13 | 0.03 | -0.14 | 1.830 | 1.183 | 143.90 | 22.2 |
| 12.1 | 1.39 | 2.08 | 1.88 | 0.33 | -0.06 | 0.15 | 4.60 | 4.07 | 4.11 | -0.07 | -0.02 | -0.04 | 1.788 | 1.191 | 146.01 | 22.3 |
| 12.2 | 1.09 | 1.88 | 1.79 | 0.30 | -0.23 | 0.07 | 4.65 | 4.45 | 3.95 | 0.03 | 0.00 | 0.05 | 1.763 | 1.234 | 152.59 | 23.1 |
| 12.3 | 0.70 | 1.59 | 1.82 | 0.22 | -0.17 | 0.12 | 4.33 | 4.41 | 4.14 | -0.02 | -0.04 | 0.10 | 1.714 | 1.252 | 156.12 | 23.5 |
| 12.4 | 0.46 | 1.55 | 1.65 | 0.17 | 0.03 | -0.02 | 4.13 | 4.32 | 4.08 | 0.10 | 0.01 | 0.13 | 1.669 | 1.251 | 157.28 | 23.5 |
| 12.5 | 0.51 | 1.43 | 1.64 | 0.12 | -0.15 | -0.22 | 4.19 | 4.40 | 4.31 | -0.09 | 0.17 | -0.17 | 1.681 | 1.279 | 162.00 | 24.0 |
| 12.6 | 0.38 | 0.79 | 1.36 | 0.04 | -0.25 | -0.01 | 4.03 | 4.43 | 4.39 | -0.10 | 0.03 | 0.24 | 1.613 | 1.327 | 169.47 | 25.1 |
| 12.7 | 0.25 | 0.70 | 1.05 | 0.06 | -0.21 | -0.24 | 3.84 | 4.26 | 4.63 | -0.10 | -0.04 | -0.08 | 1.575 | 1.346 | 173.28 | 25.6 |
| 12.8 | 0.15 | 0.71 | 0.56 | 0.14 | -0.12 | -0.15 | 3.63 | 3.85 | 4.17 | -0.08 | -0.09 | -0.11 | 1.482 | 1.312 | 170.15 | 24.9 |
| 12.9 | 0.27 | 0.41 | 0.45 | 0.21 | -0.03 | 0.00 | 3.56 | 4.21 | 3.79 | -0.10 | -0.06 | -0.20 | 1.457 | 1.323 | 172.93 | 25.1 |
| 13.0 | 0.02 | 0.00 | 0.33 | 0.15 | -0.03 | 0.09 | 3.69 | 3.65 | 3.81 | -0.11 | 0.00 | -0.14 | 1.385 | 1.341 | 176.74 | 26.0 |
| 13.1 | 0.11 | 0.32 | 0.37 | 0.13 | 0.00 | 0.01 | 3.42 | 3.34 | 3.38 | -0.14 | 0.08 | -0.17 | 1.352 | 1.250 | 165.97 | 23.8 |
| 13.2 | 0.09 | 0.25 | 0.26 | 0.16 | -0.08 | 0.04 | 3.21 | 3.36 | 3.46 | -0.09 | -0.04 | -0.27 | 1.332 | 1.255 | 167.85 | 24.0 |
| 13.3 | 0.09 | 0.29 | 0.33 | 0.16 | 0.03 | 0.03 | 3.21 | 3.18 | 3.30 | -0.04 | 0.14 | -0.21 | 1.318 | 1.225 | 165.16 | 23.3 |
| 13.4 | 0.09 | 0.43 | 0.17 | 0.10 | -0.09 | 0.13 | 3.21 | 3.39 | 3.37 | -0.21 | 0.10 | -0.21 | 1.334 | 1.245 | 169.10 | 23.7 |
| 13.5 | -0.01 | 0.20 | 0.18 | 0.10 | -0.15 | 0.15 | 3.20 | 2.99 | 3.16 | -0.35 | 0.20 | -0.18 | 1.274 | 1.224 | 167.49 | 23.5 |
| 13.6 | -0.18 | 0.14 | 0.25 | 0.27 | -0.21 | 0.24 | 3.28 | 3.22 | 3.21 | -0.16 | 0.16 | -0.14 | 1.286 | 1.259 | 173.52 | 24.5 |
| 13.7 | -0.28 | 0.19 | -0.03 | 0.34 | -0.20 | 0.16 | 2.98 | 3.07 | 3.14 | -0.13 | 0.09 | -0.03 | 1.229 | 1.245 | 172.86 | 24.7 |
| 13.8 | -0.26 | 0.03 | 0.02 | 0.35 | -0.22 | 0.17 | 2.98 | 3.03 | 2.91 | -0.16 | 0.09 | -0.13 | 1.205 | 1.234 | 172.62 | 24.6 |
| 13.9 | -0.20 | 0.05 | -0.04 | 0.33 | -0.23 | 0.22 | 2.92 | 2.83 | 2.83 | -0.07 | 0.06 | -0.05 | 1.182 | 1.209 | 170.37 | 24.2 |
| 14.0 | -0.39 | 0.05 | 0.00 | 0.28 | -0.32 | 0.12 | 2.76 | 2.91 | 2.75 | -0.09 | -0.02 | -0.03 | 1.161 | 1.209 | 171.48 | 24.5 |
| 14.1 | -0.30 | -0.06 | 0.02 | 0.27 | -0.18 | 0.23 | 2.78 | 2.84 | 2.84 | -0.01 | -0.11 | -0.13 | 1.163 | 1.211 | 173.10 | 24.5 |
| 14.5 | -0.36 | -0.11 | -0.04 | 0.32 | -0.22 | 0.11 | 2.37 | 2.49 | 2.43 | 0.05 | 0.00 | 0.05 | 1.064 | 1.142 | 167.79 | 23.9 |
| 15.0 | -0.35 | -0.05 | -0.04 | 0.34 | -0.12 | 0.13 | 2.21 | 2.15 | 2.19 | 0.03 | -0.12 | 0.10 | 1.011 | 1.080 | 164.24 | 22.9 |
| 15.5 | -0.46 | -0.16 | -0.01 | 0.29 | -0.11 | 0.05 | 2.09 | 2.03 | 2.02 | 0.17 | -0.09 | 0.02 | 0.961 | 1.064 | 167.09 | 23.3 |
| 16.0 | -0.43 | -0.14 | 0.00 | 0.20 | -0.07 | 0.09 | 1.74 | 1.89 | 1.85 | 0.17 | -0.03 | 0.06 | 0.907 | 1.006 | 163.14 | 22.6 |
| 16.5 | -0.50 | -0.19 | -0.13 | 0.11 | -0.08 | 0.07 | 1.57 | 1.73 | 1.80 | 0.21 | -0.04 | 0.06 | 0.851 | 0.998 | 166.96 | 23.7 |
| 17.0 | -0.42 | -0.23 | -0.18 | 0.11 | -0.11 | 0.12 | 1.31 | 1.54 | 1.61 | 0.17 | -0.08 | 0.09 | 0.787 | 0.946 | 163.00 | 23.9 |
| 17.5 | -0.32 | -0.23 | -0.21 | 0.04 | -0.07 | 0.04 | 1.18 | 1.41 | 1.47 | 0.18 | -0.09 | 0.10 | 0.748 | 0.903 | 160.09 | 23.3 |
| 18.0 | -0.35 | -0.29 | -0.18 | 0.03 | -0.03 | 0.02 | 1.09 | 1.33 | 1.41 | 0.15 | -0.09 | 0.05 | 0.719 | 0.889 | 162.22 | 23.8 |
| 18.5 | -0.31 | -0.29 | -0.27 | -0.02 | -0.02 | 0.02 | 0.95 | 1.17 | 1.24 | 0.16 | -0.14 | 0.07 | 0.660 | 0.852 | 159.72 | 24.8 |
| 19.0 | -0.29 | -0.20 | -0.29 | 0.00 | 0.04 | 0.01 | 0.90 | 1.01 | 1.07 | 0.10 | -0.09 | 0.06 | 0.617 | 0.803 | 154.58 | 24.5 |
| 19.5 | -0.24 | -0.23 | -0.26 | -0.03 | 0.02 | 0.01 | 0.72 | 0.90 | 0.88 | 0.09 | -0.08 | 0.05 | 0.560 | 0.746 | 147.50 | 25.3 |
| 20.0 | -0.17 | -0.17 | -0.23 | -0.03 | 0.02 | -0.01 | 0.68 | 0.80 | 0.79 | 0.08 | -0.05 | 0.06 | 0.542 | 0.697 | 141.31 | 24.4 |
| 20.5 | -0.11 | -0.17 | -0.17 | -0.05 | 0.02 | -0.02 | 0.56 | 0.70 | 0.68 | 0.06 | -0.06 | 0.03 | 0.506 | 0.637 | 132.29 | 24.3 |
| 21.0 | -0.06 | -0.12 | -0.10 | -0.04 | 0.03 | -0.03 | 0.48 | 0.59 | 0.59 | 0.05 | -0.05 | 0.03 | 0.485 | 0.572 | 121.65 | 23.4 |
| 21.5 | 0.01 | -0.04 | -0.04 | -0.04 | 0.04 | -0.03 | 0.46 | 0.49 | 0.51 | 0.04 | -0.02 | 0.03 | 0.482 | 0.504 | 109.84 | 21.2 |
| 22.0 | -0.01 | -0.02 | -0.03 | -0.02 | 0.02 | -0.02 | 0.38 | 0.45 | 0.47 | 0.03 | -0.03 | 0.01 | 0.456 | 0.476 | 106.16 | 22.3 |
| 22.5 | 0.05 | 0.03 | 0.03 | -0.03 | 0.03 | -0.02 | 0.32 | 0.40 | 0.40 | 0.03 | -0.02 | 0.00 | 0.456 | 0.411 | 93.74 | 20.3 |
| 23.0 | 0.12 | 0.09 | 0.07 | -0.03 | 0.03 | -0.01 | 0.29 | 0.34 | 0.35 | 0.03 | -0.03 | 0.01 | 0.465 | 0.352 | 82.10 | 18.0 |
| 23.5 | 0.15 | 0.12 | 0.12 | -0.03 | 0.03 | -0.01 | 0.25 | 0.30 | 0.31 | 0.02 | -0.01 | 0.00 | 0.472 | 0.304 | 72.36 | 16.4 |
| 24.0 | 0.21 | 0.16 | 0.14 | -0.03 | 0.03 | -0.02 | 0.24 | 0.28 | 0.28 | 0.02 | -0.02 | 0.01 | 0.493 | 0.268 | 65.11 | 14.4 |
| 24.5 | 0.24 | 0.19 | 0.18 | -0.03 | 0.03 | -0.01 | 0.21 | 0.25 | 0.25 | 0.01 | -0.01 | 0.01 | 0.508 | 0.232 | 57.72 | 12.8 |
| 25.0 | 0.28 | 0.22 | 0.22 | -0.02 | 0.02 | -0.01 | 0.19 | 0.22 | 0.20 | 0.01 | 0.00 | 0.00 | 0.526 | 0.194 | 49.18 | 11.2 |

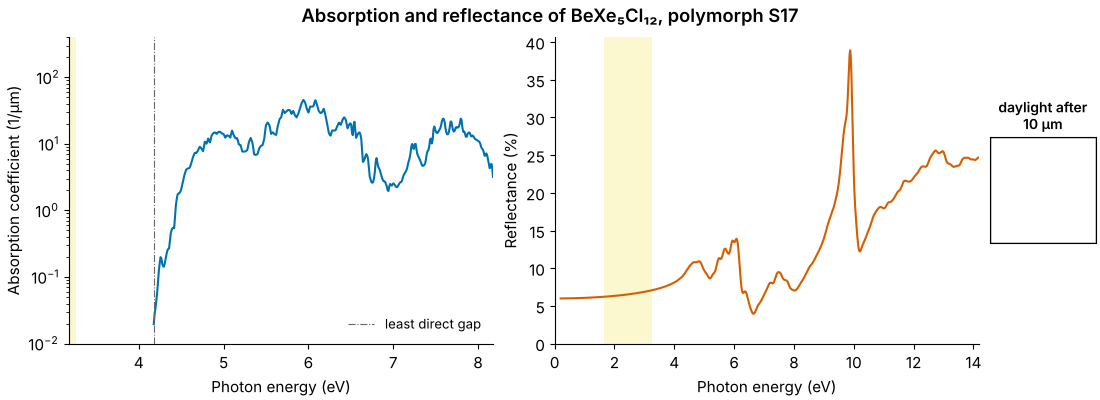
The absorption coefficient of the mean permittivity (left), and the reflectance face on as a mean over polarisations, smoothed by 0.05 eV (middle), moved up by 1.32 eV to HSE06's gap. Yellow marks the visible range. The square is the colour of daylight after 10 µm of the crystal, with no loss to reflection.

Daylight that has passed 10 µm of the crystal has the CIELAB coordinates L* 100, a* 0, b* 0, which is colourless. With no shift it has L* 100, a* -3, b* 5, which is pale yellow-green. Daylight and the eye are the CIE's standards, D65 and the observer of 1931. Excitons, which are left out, absorb below the gap, and so could colour it.

These are the most prominent peaks of the mean ε₂ between bands below 14 eV, after smoothing by 0.1 eV. The shares are those of the transitions within 0.25 eV of each, by the shells on which they start and end.

| Energy (eV) | ε₂ | Largest shares |
| --- | --- | --- |
| 4.94 | 1.00 | Cl p → Cl p 76% and Xe p → Cl p 12% |
| 5.92 | 2.01 | Xe p → Cl p 75% and Cl p → Cl p 11% |
| 7.64 | 0.80 | Cl p → Cl p 81% |
| 9.78 | 6.72 | Cl p → Cl p 62% |
| 12.18 | 4.30 | Xe p → Xe d 24%, Cl p → Xe d 17% and Xe p → Cl p 10% |

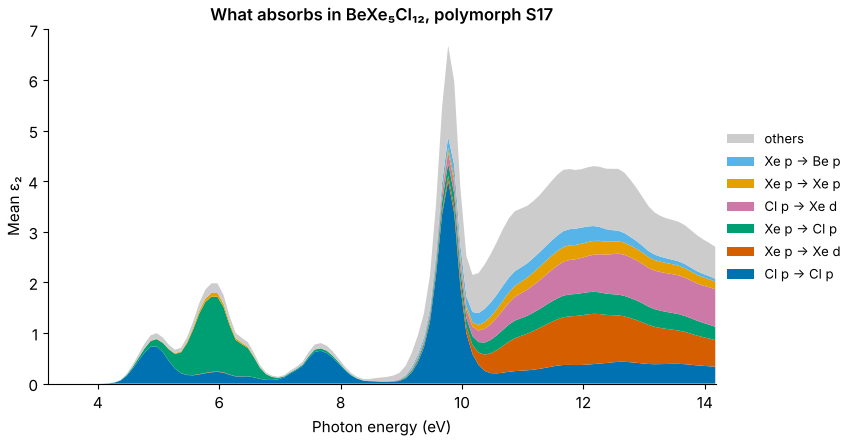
The mean ε₂, moved up by 1.32 eV to HSE06's gap, smoothed by 0.1 eV and split by the shells on which its transitions start and end. The shares are those at the coarser mesh's points, by the states' weights in the atoms' spheres.

#### Energy loss and films

A fast electron loses energy in proportion to −Im(1/ε), which peaks at a plasmon, where ε₁ passes through zero. A peak at which ε₁ stays far from zero comes from transitions between bands, and the main plasmon can lie above the range shown. Local fields, which are left out, move such peaks, and transitions above 30 eV count here only by their static part. The curve is highest near the end of its range, and isn't reliable there, since local fields can damp such a rise strongly and the calculated bands are running out.

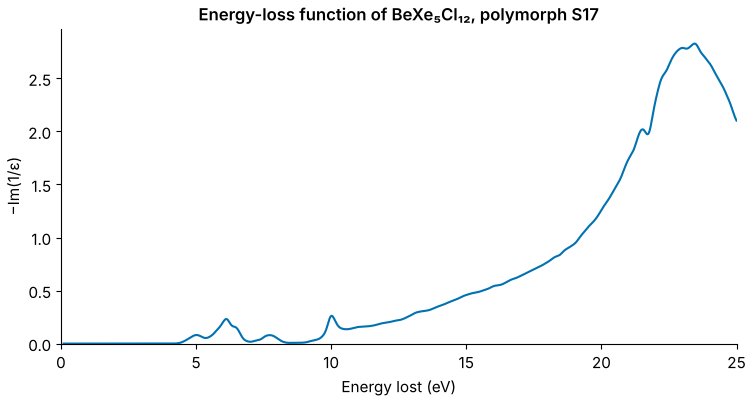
The loss function of the mean permittivity, as fast electrons would see it at small angles, moved up by 1.32 eV to HSE06's gap, smoothed by 0.1 eV.

| Peak (eV) | −Im(1/ε) | ε₁ there | ε₂ there |
| --- | --- | --- | --- |
| 23.44 | 2.83 | 0.12 | 0.30 |

A free-standing film of thickness d passes the share |(1 − r²) e^(iδ) / (1 − r² e^(2iδ))|² of the light, with r = (√ε − 1)/(√ε + 1) and δ = 2π √ε d/λ. The table gives it in %, for the mean permittivity.

| Wavelength (nm) | 50 nm | 200 nm | 1000 nm |
| --- | --- | --- | --- |
| 193 | 27.9 | 0.7 | 0.0 |
| 248 | 42.9 | 5.1 | 0.0 |
| 355 | 74.5 | 99.6 | 91.1 |
| 405 | 76.8 | 82.3 | 76.0 |
| 486 | 80.8 | 78.8 | 99.5 |
| 589 | 85.0 | 95.1 | 83.4 |
| 656 | 87.1 | 99.9 | 97.8 |
| 1064 | 94.2 | 80.8 | 96.8 |
| 1550 | 97.1 | 79.4 | 95.8 |
| 2500 | 98.9 | 87.1 | 83.8 |

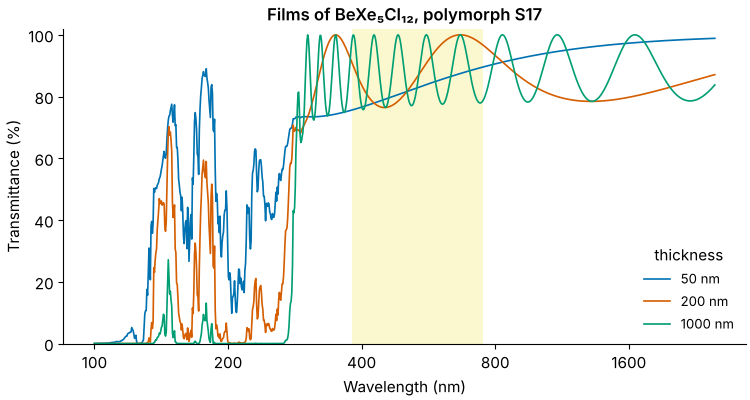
The transmittance of free-standing films of fine grains, with their interference fringes, moved up by 1.32 eV to HSE06's gap. Yellow marks the visible range.

#### Refractive index

Under the gap the principal indices are the roots of the tensor's eigenvalues, and the birefringence is the greatest less the least. The lattice's part, which lowers the index in the infrared, is left out.

| Wavelength (nm) | Least | Middle | Greatest | Mean | Birefringence |
| --- | --- | --- | --- | --- | --- |
| 355 | 1.663 | 1.686 | 1.873 | 1.741 | 0.210 |
| 405 | 1.642 | 1.663 | 1.831 | 1.712 | 0.189 |
| 486 | 1.625 | 1.644 | 1.798 | 1.689 | 0.173 |
| 589 | 1.614 | 1.632 | 1.777 | 1.674 | 0.163 |
| 656 | 1.609 | 1.627 | 1.769 | 1.668 | 0.160 |
| 1064 | 1.599 | 1.616 | 1.750 | 1.655 | 0.151 |
| 1550 | 1.595 | 1.612 | 1.744 | 1.651 | 0.149 |
| 2500 | 1.594 | 1.610 | 1.741 | 1.648 | 0.147 |
| 5000 | 1.593 | 1.609 | 1.740 | 1.647 | 0.147 |

The Abbe number is (n₅₈₉ − 1)/(n₄₈₆ − n₆₅₆) = 0.6741/0.02050 = 33. Infrared phonons and excitons, which are missing, would both lower it.

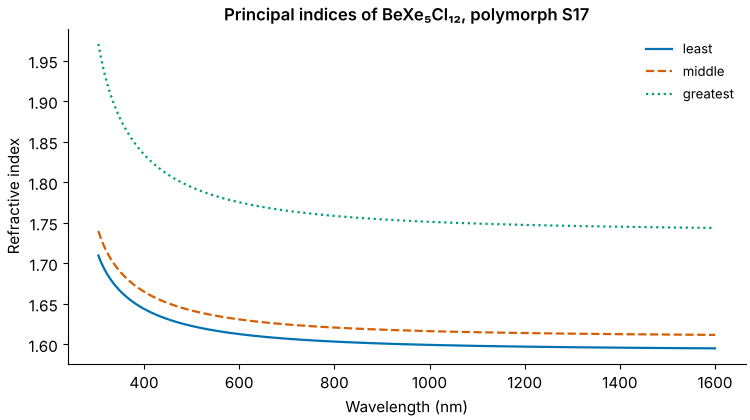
The three principal refractive indices where the crystal doesn't absorb by direct transitions, moved up by 1.32 eV to HSE06's gap. The lattice's part is left out.

Up to 3.13 eV the mean permittivity fits Sellmeier's form n² = 1.9434 + 0.7733 λ²/(λ² − 0.03666), with λ in µm, and misses by 1.6e-04 as a root mean square. From it come the group index, n − λ dn/dλ, and the dispersion of the group velocity, λ³/(2πc²) d²n/dλ². The lattice's part, which turns the dispersion negative in the infrared, is left out.

| Wavelength (nm) | Index | Group index | Dispersion (fs²/mm) |
| --- | --- | --- | --- |
| 405 | 1.714 | 1.882 | 486 |
| 486 | 1.691 | 1.790 | 315 |
| 589 | 1.676 | 1.737 | 219 |
| 656 | 1.670 | 1.717 | 183 |
| 1064 | 1.656 | 1.672 | 95 |
| 1550 | 1.652 | 1.659 | 62 |
| 2500 | 1.650 | 1.652 | 37 |

#### Error bars

Each value was found again from the coarser mesh's spectrum, and with the gap raised by its own error bar. Its error bar is the root of the sum of the two changes' squares. That covers the sampling of the Brillouin zone alone, and not along a₂ and a₃, where both meshes have the same count. The last column has each value with r²SCAN+rVV10's own gap, and so shows how much it hangs on the functional. Neither covers excitons, local fields or the lattice's motion.

|  | Finer mesh | Coarser mesh | Gap raised by its error bar | ± | With no shift |
| --- | --- | --- | --- | --- | --- |
| Mean electronic permittivity after the shift | 2.716 | 2.780 | 2.712 | 0.064 | 2.975 |
| Least principal permittivity | 2.536 | 2.562 | 2.533 | 0.026 | 2.746 |
| Greatest principal permittivity | 3.024 | 3.176 | 3.019 | 0.152 | 3.367 |
| Mean index at 589 nm | 1.6741 | 1.6937 | 1.6726 | 0.0196 | 1.7773 |
| Birefringence at 589 nm without local fields | 0.1633 | 0.1993 | 0.1626 | 0.0360 | 0.2174 |
| Abbe number | 32.9 | 32.6 | 33.2 | 0.5 | 15.4 |
| Energy at which absorption first reaches 1 per µm (eV) | 4.432 | 4.451 | 4.458 | 0.032 | 3.124 |
| Absorption 0.5 eV above the least direct gap (1/µm) | 7.29 | 8.57 | 7.43 | 1.29 | 5.16 |
| Absorption 1 eV above the least direct gap (1/µm) | 10.19 | 9.23 | 10.50 | 1.01 | 7.49 |
| Reflectance at 589 nm (%) | 6.37 | 6.65 | 6.35 | 0.28 | 7.85 |

The error bar of HSE06's gaps is the 0.0261 eV between its two meshes, and covers the mesh alone.

#### Limits

The shift rests on HSE06. Another hybrid can give another gap, which the error bars don't cover.

Local fields differ between the axes, so they can change the birefringence by far more than its error bar here. A self-consistent response to a field includes them, and this spectrum doesn't.



Further known sources of error: the limited number of empty bands.

## Carrier masses of BeXe5Cl12 (S17)

The bands are VASP's, in r²SCAN, with a Hubbard U where the polymorph has one.

The values are those of state S17, which stands for the polymorph.

### The bands

The cell, in Å, is the one relaxed in r²SCAN+rVV10, with 36 atoms. Tensors below are in its Cartesian frame, directions in square brackets are the nearest short multiples of its vectors, within 8°, and k-points are fractions of its reciprocal vectors.

```
    5.2003     0.0018    -0.0040
   -1.9681    13.6486     0.0061
   -0.0974    -3.0784    18.0257
```

The density was found in r²SCAN without spin–orbit coupling, in VASP, with plane waves to 500 eV on a 5×2×2 mesh. rVV10, which serves the forces, is left out.

VASP printed these iterations, with the energy, its change and the residuals:

```
       N       E                     dE             d eps       ncg     rms          rms(c)
DAV:   1    -0.403177129404E+03   -0.40318E+03   -0.60245E+00  4016   0.760E+00    0.392E+00
DAV:   2    -0.403150516472E+03    0.26613E-01   -0.19327E-01  4512   0.111E+00    0.241E+00
DAV:   3    -0.403146701173E+03    0.38153E-02   -0.77606E-02  4440   0.671E-01    0.452E-01
DAV:   4    -0.403147239363E+03   -0.53819E-03   -0.10319E-02  4464   0.263E-01    0.177E-01
DAV:   5    -0.403146949990E+03    0.28937E-03   -0.12103E-03  4568   0.879E-02    0.954E-02
DAV:   6    -0.403146893472E+03    0.56518E-04   -0.26621E-04  4136   0.515E-02    0.252E-02
DAV:   7    -0.403146885080E+03    0.83927E-05   -0.10329E-04  2896   0.300E-02    0.155E-02
DAV:   8    -0.403146875275E+03    0.98045E-05   -0.35843E-05  2520   0.212E-02    0.922E-03
DAV:   9    -0.403146866835E+03    0.84398E-05   -0.17977E-05  2672   0.203E-02    0.398E-03
DAV:  10    -0.403146867480E+03   -0.64409E-06   -0.26124E-05  2296   0.118E-02
   1 F= -.40314687E+03 E0= -.40314687E+03  d E =-.183676E-11
```

Transport needs the bands' slopes within a few kT of each edge, which a uniform mesh smooths over where a valley is narrow. So the levels were found on an 8×4×4 mesh. No band bends sharply enough near an edge to need a finer spacing there. The mesh has 68 distinct k-points. 26 valence and 10 conduction bands come within 1.2 eV of the edges, and BoltzTraP2 fitted each by a Fourier series that reaches 133 Å in real space. The density, the levels and the fit took 3186 s on 16 CPUs (AMD EPYC).

These are the levels in eV that VASP returned at those k-points, beginning with the nearest to either edge. V1 is the highest valence level and C1 the lowest conduction level.

| k | V3 | V2 | V1 | C1 | C2 | C3 |
| --- | --- | --- | --- | --- | --- | --- |
| (0.5, 0.5, 0) | −1.6569 | −1.5944 | −1.5342 | 1.3339 | 1.3688 | 1.3816 |
| (0.5, 0.5, 0.25) | −1.6569 | −1.5946 | −1.5343 | 1.3337 | 1.3690 | 1.3817 |
| (0.5, 0.5, 0.5) | −1.6570 | −1.5948 | −1.5343 | 1.3336 | 1.3692 | 1.3819 |
| (0, 0, 0) | −1.7410 | −1.6839 | −1.6374 | 1.3284 | 1.4138 | 1.5080 |
| (0, 0, 0.25) | −1.7413 | −1.6828 | −1.6377 | 1.3284 | 1.4137 | 1.5080 |
| (0, 0, 0.5) | −1.7415 | −1.6816 | −1.6380 | 1.3285 | 1.4137 | 1.5080 |
| (0, 0.25, 0.5) | −1.7457 | −1.6834 | −1.6366 | 1.3285 | 1.4142 | 1.5072 |
| (0, 0.25, −0.25) | −1.7454 | −1.6844 | −1.6364 | 1.3285 | 1.4143 | 1.5068 |
| (0, 0.25, 0) | −1.7459 | −1.6833 | −1.6371 | 1.3286 | 1.4143 | 1.5065 |
| (0, 0.25, 0.25) | −1.7461 | −1.6823 | −1.6373 | 1.3286 | 1.4143 | 1.5070 |
| (0, 0.5, 0.5) | −1.7507 | −1.6850 | −1.6353 | 1.3286 | 1.4148 | 1.5064 |
| (0, 0.5, 0.25) | −1.7509 | −1.6839 | −1.6359 | 1.3287 | 1.4149 | 1.5056 |
| (0, 0.5, 0) | −1.7512 | −1.6829 | −1.6366 | 1.3288 | 1.4149 | 1.5049 |
| (0.5, 0.25, 0) | −1.6511 | −1.5905 | −1.5358 | 1.3332 | 1.3650 | 1.3874 |
| (0.5, 0.25, 0.25) | −1.6514 | −1.5905 | −1.5358 | 1.3331 | 1.3653 | 1.3873 |
| (0.5, 0.25, 0.5) | −1.6514 | −1.5907 | −1.5358 | 1.3329 | 1.3656 | 1.3875 |
| (0.5, 0.25, −0.25) | −1.6511 | −1.5908 | −1.5358 | 1.3330 | 1.3652 | 1.3876 |
| (0.5, 0, 0.5) | −1.6452 | −1.5866 | −1.5374 | 1.3322 | 1.3633 | 1.3923 |
| (0.5, 0, 0.25) | −1.6446 | −1.5867 | −1.5375 | 1.3323 | 1.3629 | 1.3923 |
| (0.5, 0, 0) | −1.6440 | −1.5868 | −1.5376 | 1.3325 | 1.3626 | 1.3923 |
| (0.125, −0.25, 0) | −1.7395 | −1.6895 | −1.6214 | 1.3327 | 1.4091 | 1.5052 |
| (0.125, −0.25, 0.25) | −1.7403 | −1.6913 | −1.6208 | 1.3327 | 1.4090 | 1.5055 |
| (0.125, 0.5, 0.25) | −1.7462 | −1.6915 | −1.6230 | 1.3332 | 1.4097 | 1.5077 |
| (0.125, −0.25, 0.5) | −1.7423 | −1.6912 | −1.6199 | 1.3332 | 1.4090 | 1.5034 |
| (0.125, −0.25, −0.25) | −1.7413 | −1.6895 | −1.6205 | 1.3332 | 1.4091 | 1.5032 |
| (0.125, 0.5, 0) | −1.7475 | −1.6916 | −1.6225 | 1.3333 | 1.4097 | 1.5073 |
| (0.125, 0.5, 0.5) | −1.7468 | −1.6933 | −1.6217 | 1.3336 | 1.4097 | 1.5048 |
| (0.125, 0, 0) | −1.7392 | −1.6899 | −1.6216 | 1.3337 | 1.4087 | 1.5063 |
| (0.125, 0, 0.25) | −1.7412 | −1.6901 | −1.6215 | 1.3337 | 1.4086 | 1.5068 |
| (0.125, 0.5, −0.25) | −1.7482 | −1.6933 | −1.6212 | 1.3337 | 1.4097 | 1.5045 |
| (0.125, 0, 0.5) | −1.7409 | −1.6881 | −1.6217 | 1.3340 | 1.4085 | 1.5059 |
| (0.125, 0, −0.25) | −1.7391 | −1.6879 | −1.6218 | 1.3341 | 1.4086 | 1.5055 |
| (0.125, 0.25, 0.25) | −1.7465 | −1.6904 | −1.6237 | 1.3342 | 1.4093 | 1.5091 |
| (0.125, 0.25, 0) | −1.7465 | −1.6922 | −1.6227 | 1.3344 | 1.4093 | 1.5084 |
| (0.125, 0.25, 0.5) | −1.7451 | −1.6901 | −1.6235 | 1.3344 | 1.4092 | 1.5075 |
| (0.125, 0.25, −0.25) | −1.7450 | −1.6919 | −1.6225 | 1.3346 | 1.4092 | 1.5069 |
| (0.25, 0.5, 0) | −1.7328 | −1.6956 | −1.5971 | 1.3445 | 1.3940 | 1.4703 |
| (0.25, 0.5, 0.25) | −1.7318 | −1.6955 | −1.5975 | 1.3449 | 1.3940 | 1.4697 |
| (0.25, −0.25, 0) | −1.7304 | −1.6887 | −1.5954 | 1.3449 | 1.3925 | 1.4657 |
| (0.25, 0.5, −0.25) | −1.7346 | −1.6949 | −1.5973 | 1.3451 | 1.3938 | 1.4705 |
| (0.25, −0.25, 0.25) | −1.7333 | −1.6882 | −1.5962 | 1.3454 | 1.3927 | 1.4643 |
| (0.25, 0.5, 0.5) | −1.7336 | −1.6948 | −1.5978 | 1.3455 | 1.3938 | 1.4699 |
| (0.25, −0.25, −0.25) | −1.7315 | −1.6887 | −1.5951 | 1.3456 | 1.3924 | 1.4649 |
| (0.25, −0.25, 0.5) | −1.7344 | −1.6883 | −1.5958 | 1.3461 | 1.3926 | 1.4635 |
| (0.25, 0.25, 0) | −1.7352 | −1.6914 | −1.5974 | 1.3465 | 1.3935 | 1.4693 |
| (0.25, 0.25, 0.25) | −1.7326 | −1.6921 | −1.5972 | 1.3465 | 1.3935 | 1.4696 |
| (0.25, 0, 0) | −1.7336 | −1.6844 | −1.5957 | 1.3468 | 1.3920 | 1.4653 |
| (0.25, 0, 0.25) | −1.7346 | −1.6847 | −1.5958 | 1.3470 | 1.3922 | 1.4646 |
| (0.25, 0.25, 0.5) | −1.7315 | −1.6916 | −1.5970 | 1.3470 | 1.3935 | 1.4687 |
| (0.25, 0.25, −0.25) | −1.7337 | −1.6909 | −1.5972 | 1.3470 | 1.3935 | 1.4684 |
| (0.25, 0, −0.25) | −1.7306 | −1.6851 | −1.5950 | 1.3474 | 1.3921 | 1.4640 |
| (0.25, 0, 0.5) | −1.7316 | −1.6853 | −1.5951 | 1.3476 | 1.3923 | 1.4633 |
| (0.375, 0.25, 0.5) | −1.6717 | −1.6224 | −1.5726 | 1.3542 | 1.3707 | 1.3987 |
| (0.375, 0.25, −0.25) | −1.6711 | −1.6224 | −1.5729 | 1.3543 | 1.3702 | 1.3989 |
| (0.375, 0.25, 0.25) | −1.6707 | −1.6224 | −1.5730 | 1.3545 | 1.3700 | 1.3989 |
| (0.375, 0.25, 0) | −1.6702 | −1.6224 | −1.5733 | 1.3546 | 1.3695 | 1.3991 |
| (0.375, 0.5, 0) | −1.6751 | −1.6263 | −1.5710 | 1.3558 | 1.3688 | 1.3973 |
| (0.375, 0.5, 0.25) | −1.6751 | −1.6263 | −1.5710 | 1.3559 | 1.3689 | 1.3973 |
| (0.375, 0.5, −0.25) | −1.6738 | −1.6266 | −1.5715 | 1.3560 | 1.3684 | 1.3978 |
| (0.375, 0.5, 0.5) | −1.6738 | −1.6267 | −1.5716 | 1.3561 | 1.3686 | 1.3978 |
| (0.375, 0, 0.5) | −1.6635 | −1.6219 | −1.5729 | 1.3569 | 1.3693 | 1.3943 |
| (0.375, 0, −0.25) | −1.6634 | −1.6221 | −1.5722 | 1.3571 | 1.3684 | 1.3949 |
| (0.375, 0, 0.25) | −1.6624 | −1.6218 | −1.5737 | 1.3575 | 1.3680 | 1.3949 |
| (0.375, 0, 0) | −1.6622 | −1.6219 | −1.5730 | 1.3577 | 1.3671 | 1.3955 |
| (0.375, −0.25, 0) | −1.6680 | −1.6255 | −1.5707 | 1.3604 | 1.3648 | 1.3937 |
| (0.375, −0.25, 0.25) | −1.6673 | −1.6255 | −1.5717 | 1.3604 | 1.3655 | 1.3933 |
| (0.375, −0.25, 0.5) | −1.6664 | −1.6260 | −1.5721 | 1.3607 | 1.3652 | 1.3935 |
| (0.375, −0.25, −0.25) | −1.6671 | −1.6261 | −1.5710 | 1.3609 | 1.3644 | 1.3939 |

BoltzTraP2 returned −1.5343 eV for the valence band's top and 1.3284 eV for the conduction band's bottom. Their difference is a gap of 2.863 eV, against 2.878 eV in the run that relaxed the cell, which had rVV10 and other settings. A semilocal gap is too narrow, and a hybrid functional widens it by mixing in exact exchange. In separate runs in our DFT code, the dielectric-dependent hybrid of r²SCAN made this state's gap 3.529 eV wider than r²SCAN did, so for transport the two sides were moved that much further apart. That matters only for carriers that heat excites across it, and leaves the masses as they are.

A series can swing between its points, so 40 further k-points beside the edges were calculated and kept out of the fit:

| k | V1 calculated | V1 fitted | C1 calculated | C1 fitted |
| --- | --- | --- | --- | --- |
| (0.004, −0.018, −0.011) | −1.6374 | −1.6374 | 1.3285 | 1.3284 |
| (−0.02, −0.013, 0.028) | −1.6370 | −1.6370 | 1.3286 | 1.3286 |
| (−0.012, 0.048, −0.071) | −1.6371 | −1.6372 | 1.3285 | 1.3285 |
| (−0.051, 0.088, 0.057) | −1.6342 | −1.6344 | 1.3292 | 1.3296 |
| (0.004, −0.018, 0.239) | −1.6376 | −1.6376 | 1.3284 | 1.3284 |
| (−0.02, −0.013, 0.278) | −1.6374 | −1.6373 | 1.3286 | 1.3287 |
| (−0.012, 0.048, 0.179) | −1.6375 | −1.6375 | 1.3285 | 1.3285 |
| (−0.051, 0.088, 0.307) | −1.6344 | −1.6345 | 1.3294 | 1.3297 |
| (0.004, −0.018, 0.489) | −1.6380 | −1.6380 | 1.3285 | 1.3285 |
| (−0.02, −0.013, −0.472) | −1.6375 | −1.6376 | 1.3286 | 1.3287 |
| (−0.012, 0.048, 0.429) | −1.6377 | −1.6377 | 1.3285 | 1.3286 |
| (−0.051, 0.088, −0.443) | −1.6339 | −1.6342 | 1.3293 | 1.3296 |
| (0.004, 0.232, −0.011) | −1.6371 | −1.6371 | 1.3286 | 1.3286 |
| (−0.02, 0.237, 0.028) | −1.6366 | −1.6366 | 1.3286 | 1.3287 |
| (−0.012, 0.298, −0.071) | −1.6365 | −1.6365 | 1.3286 | 1.3286 |
| (−0.051, 0.338, 0.057) | −1.6337 | −1.6339 | 1.3293 | 1.3296 |
| (0.004, 0.232, 0.239) | −1.6375 | −1.6374 | 1.3286 | 1.3286 |
| (−0.02, 0.237, 0.278) | −1.6365 | −1.6366 | 1.3286 | 1.3287 |
| (−0.012, 0.298, 0.179) | −1.6367 | −1.6368 | 1.3287 | 1.3287 |
| (−0.051, 0.338, 0.307) | −1.6327 | −1.6331 | 1.3294 | 1.3297 |
| (−0.496, 0.232, −0.011) | −1.5360 | −1.5360 | 1.3331 | 1.3333 |
| (0.48, 0.237, 0.028) | −1.5375 | −1.5376 | 1.3340 | 1.3335 |
| (0.488, 0.298, −0.071) | −1.5359 | −1.5360 | 1.3337 | 1.3333 |
| (0.449, 0.338, 0.057) | −1.5443 | −1.5442 | 1.3393 | 1.3386 |
| (−0.496, 0.232, 0.239) | −1.5360 | −1.5360 | 1.3330 | 1.3332 |
| (0.48, 0.237, 0.278) | −1.5375 | −1.5375 | 1.3339 | 1.3334 |
| (0.488, 0.298, 0.179) | −1.5360 | −1.5360 | 1.3337 | 1.3333 |
| (0.449, 0.338, 0.307) | −1.5442 | −1.5440 | 1.3391 | 1.3384 |
| (−0.496, 0.482, −0.011) | −1.5343 | −1.5343 | 1.3339 | 1.3340 |
| (0.48, 0.487, 0.028) | −1.5356 | −1.5356 | 1.3348 | 1.3349 |
| (0.488, −0.452, −0.071) | −1.5348 | −1.5348 | 1.3342 | 1.3344 |
| (0.449, −0.412, 0.057) | −1.5431 | −1.5429 | 1.3396 | 1.3413 |
| (−0.496, 0.482, 0.239) | −1.5343 | −1.5344 | 1.3338 | 1.3338 |
| (0.48, 0.487, 0.278) | −1.5357 | −1.5357 | 1.3346 | 1.3347 |
| (0.488, −0.452, 0.179) | −1.5348 | −1.5348 | 1.3341 | 1.3343 |
| (0.449, −0.412, 0.307) | −1.5433 | −1.5432 | 1.3394 | 1.3412 |
| (−0.496, 0.482, 0.489) | −1.5344 | −1.5344 | 1.3336 | 1.3337 |
| (0.48, 0.487, −0.472) | −1.5357 | −1.5357 | 1.3344 | 1.3346 |
| (0.488, −0.452, 0.429) | −1.5349 | −1.5349 | 1.3339 | 1.3342 |
| (0.449, −0.412, −0.443) | −1.5434 | −1.5434 | 1.3394 | 1.3412 |

Over all the bands, weighted by how near each level is to its edge, the root mean square miss is 1.3 meV. The series doesn't overshoot the calculated edges.

### Valleys and band edges

A valley is a minimum of a band's distance from the gap. Minima with a barrier of under 15 meV between them count as one valley, which is placed at a point of symmetry if it holds one, and its depth is that of its lowest point. These lie within 0.3 eV of their edge. Copies are those that symmetry makes, less any that are joined in that way, and more copies or bands hold more carriers at the same energy.

| Carriers | k | Depth (eV) | Copies | Bands |
| --- | --- | --- | --- | --- |
| holes | (0.5, 0.5, 0) | 0.000 | 1 | 1 |
| holes | (0.5, 0, 0.5) | 0.052 | 1 | 1 |
| holes | (0.5, 0, 0) | 0.110 | 1 | 1 |
| holes | (0.5, 0, 0) | 0.160 | 1 | 1 |
| holes | (0.5, 0, 0) | 0.176 | 1 | 1 |
| holes | (0.5, 0, 0) | 0.194 | 1 | 1 |
| holes | (0.5, 0, 0.5) | 0.255 | 1 | 1 |
| holes | (0.5, 0.5, 0) | 0.261 | 1 | 1 |
| electrons | (0, 0, 0) | 0.000 | 1 | 1 |
| electrons | (0.5, 0, 0.5) | 0.004 | 1 | 1 |
| electrons | (0.5, 0, 0) | 0.034 | 1 | 1 |
| electrons | (0.5, 0.5, 0) | 0.053 | 1 | 1 |
| electrons | (0.5, 0, 0.5) | 0.079 | 1 | 1 |
| electrons | (0.5, 0.5, 0) | 0.191 | 1 | 1 |
| electrons | (0.5, 0, 0.5) | 0.207 | 1 | 1 |
| electrons | (0.5, 0.5, 0) | 0.299 | 1 | 1 |

The highest valence band is 0.10 eV wide among the calculated points, and the lowest conduction band 0.03 eV.

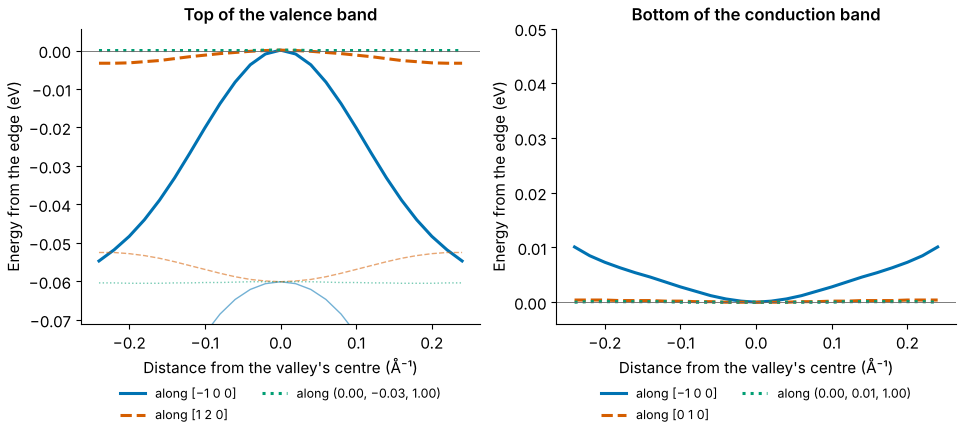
The interpolated bands of BeXe5Cl12 (S17) near each edge, in r²SCAN, along the three principal axes of that side's conductivity. Thick lines are the band at the edge, and thin ones any of the next three that come into view. The two panels have their own scales.

The band at the holes' edge, in eV from that edge, through k = (0.5, 0.5, 0):

| Distance (Å⁻¹) | Along [−1 0 0] | Along [1 2 0] | Along (0.00, −0.03, 1.00) |
| --- | --- | --- | --- |
| −0.24 | −0.0547 | −0.0033 | 0.0000 |
| −0.22 | −0.0518 | −0.0033 | 0.0000 |
| −0.20 | −0.0483 | −0.0032 | 0.0000 |
| −0.18 | −0.0440 | −0.0029 | 0.0000 |
| −0.16 | −0.0389 | −0.0026 | 0.0000 |
| −0.14 | −0.0331 | −0.0021 | 0.0000 |
| −0.12 | −0.0267 | −0.0016 | 0.0000 |
| −0.10 | −0.0201 | −0.0012 | 0.0000 |
| −0.08 | −0.0138 | −0.0008 | 0.0000 |
| −0.06 | −0.0082 | −0.0005 | 0.0000 |
| −0.04 | −0.0037 | −0.0002 | 0.0000 |
| −0.02 | −0.0009 | 0.0000 | 0.0001 |
| 0.00 | 0.0001 | 0.0001 | 0.0001 |
| 0.02 | −0.0009 | 0.0000 | 0.0001 |
| 0.04 | −0.0037 | −0.0002 | 0.0000 |
| 0.06 | −0.0082 | −0.0005 | 0.0000 |
| 0.08 | −0.0138 | −0.0008 | 0.0000 |
| 0.10 | −0.0201 | −0.0012 | 0.0000 |
| 0.12 | −0.0267 | −0.0016 | 0.0000 |
| 0.14 | −0.0331 | −0.0021 | 0.0000 |
| 0.16 | −0.0389 | −0.0026 | 0.0000 |
| 0.18 | −0.0440 | −0.0029 | 0.0000 |
| 0.20 | −0.0483 | −0.0032 | 0.0000 |
| 0.22 | −0.0518 | −0.0033 | 0.0000 |
| 0.24 | −0.0547 | −0.0033 | 0.0000 |

Its rise is its mean move away from the gap at ±0.04 Å⁻¹, and a parabola has m/mₑ = 3.81 eV Å² × k² over that rise. These masses are the fitted series' at this one point, and the next section's average over all the warm carriers. A rise that is smaller than the fit's miss of 1.3 meV gives only a rough one.

| Along | Rise (meV) | Mass (mₑ) |
| --- | --- | --- |
| [−1 0 0] | 3.80 | 1.6 |
| [1 2 0] | 0.30 | 20 |
| (0.00, −0.03, 1.00) | 0.10 | flat |

The band at the electrons' edge, in eV from that edge, through k = (0, 0, 0):

| Distance (Å⁻¹) | Along [−1 0 0] | Along [0 1 0] | Along (0.00, 0.01, 1.00) |
| --- | --- | --- | --- |
| −0.24 | 0.0101 | 0.0004 | 0.0000 |
| −0.22 | 0.0085 | 0.0004 | 0.0001 |
| −0.20 | 0.0073 | 0.0004 | 0.0001 |
| −0.18 | 0.0063 | 0.0003 | 0.0001 |
| −0.16 | 0.0054 | 0.0003 | 0.0001 |
| −0.14 | 0.0046 | 0.0003 | 0.0001 |
| −0.12 | 0.0037 | 0.0002 | 0.0001 |
| −0.10 | 0.0028 | 0.0002 | 0.0000 |
| −0.08 | 0.0020 | 0.0001 | 0.0000 |
| −0.06 | 0.0012 | 0.0001 | 0.0000 |
| −0.04 | 0.0006 | 0.0000 | 0.0000 |
| −0.02 | 0.0002 | 0.0000 | 0.0000 |
| 0.00 | 0.0000 | 0.0000 | 0.0000 |
| 0.02 | 0.0002 | 0.0000 | 0.0000 |
| 0.04 | 0.0006 | 0.0000 | 0.0000 |
| 0.06 | 0.0012 | 0.0001 | 0.0000 |
| 0.08 | 0.0020 | 0.0001 | 0.0000 |
| 0.10 | 0.0028 | 0.0002 | 0.0000 |
| 0.12 | 0.0037 | 0.0002 | 0.0001 |
| 0.14 | 0.0046 | 0.0003 | 0.0001 |
| 0.16 | 0.0054 | 0.0003 | 0.0001 |
| 0.18 | 0.0063 | 0.0003 | 0.0001 |
| 0.20 | 0.0073 | 0.0004 | 0.0001 |
| 0.22 | 0.0085 | 0.0004 | 0.0001 |
| 0.24 | 0.0101 | 0.0004 | 0.0000 |

Its rises and masses are found in the same way. A rise that is smaller than the fit's miss gives only a rough mass.

| Along | Rise (meV) | Mass (mₑ) |
| --- | --- | --- |
| [−1 0 0] | 0.60 | 10 |
| [0 1 0] | 0.00 | flat |
| (0.00, 0.01, 1.00) | 0.00 | flat |

### Effective masses

The mass that counts for conduction averages over every valley and band that the carriers occupy. With one time τ between collisions, σ = ne²τ/m, so the calculated σ/τ and n give the tensor 1/m without any knowledge of τ.

For holes at 300 K, BoltzTraP2 returned these densities and conductivities, with σ/τ in 10¹⁶ S/(m s):

| Fermi level into the band (eV) | Holes per cm³ | xx | xy | xz | yy | yz | zz |
| --- | --- | --- | --- | --- | --- | --- | --- |
| −0.270 | 1.05×10¹⁶ | 0.0073 | 0.0000 | 0.0000 | 0.0001 | 0.0000 | 0.0000 |
| −0.250 | 2.27×10¹⁶ | 0.0158 | 0.0000 | 0.0000 | 0.0001 | 0.0000 | 0.0000 |
| −0.230 | 4.93×10¹⁶ | 0.0343 | 0.0000 | 0.0000 | 0.0002 | 0.0000 | 0.0000 |
| −0.210 | 1.07×10¹⁷ | 0.0743 | 0.0001 | −0.0001 | 0.0005 | 0.0000 | 0.0000 |
| −0.190 | 2.31×10¹⁷ | 0.1610 | 0.0002 | −0.0001 | 0.0011 | 0.0000 | 0.0001 |
| −0.170 | 5.02×10¹⁷ | 0.3488 | 0.0004 | −0.0003 | 0.0024 | 0.0001 | 0.0002 |
| −0.150 | 1.09×10¹⁸ | 0.7552 | 0.0008 | −0.0006 | 0.0053 | 0.0001 | 0.0004 |
| −0.130 | 2.35×10¹⁸ | 1.6323 | 0.0017 | −0.0014 | 0.0114 | 0.0003 | 0.0008 |
| −0.110 | 5.08×10¹⁸ | 3.5169 | 0.0036 | −0.0030 | 0.0246 | 0.0007 | 0.0017 |
| −0.090 | 1.09×10¹⁹ | 7.5248 | 0.0077 | −0.0063 | 0.0528 | 0.0014 | 0.0037 |
| −0.070 | 2.33×10¹⁹ | 15.8676 | 0.0161 | −0.0134 | 0.1120 | 0.0030 | 0.0080 |
| −0.050 | 4.88×10¹⁹ | 32.4918 | 0.0324 | −0.0276 | 0.2320 | 0.0063 | 0.0166 |
| −0.030 | 9.91×10¹⁹ | 62.9691 | 0.0603 | −0.0539 | 0.4621 | 0.0127 | 0.0337 |

Between those rows, the 1.0×10¹⁷ holes per cm³ of a net doping of 10¹⁷ have this σ/τ, in the same unit:

```
    0.069568     0.000072    -0.000059
    0.000072     0.000487     0.000013
   -0.000059     0.000013     0.000034
```

Dividing by ne²/mₑ = 0.2818, also in that unit, gives 1/m in 1/mₑ:

```
    0.24687     0.00025    -0.00021
    0.00025     0.00173     0.00005
   -0.00021     0.00005     0.00012
```

Its principal masses are 4.1 along [1 0 0], over 30 along [1 2 0] and over 30 along (0.00, −0.03, 1.00). The conductivity mass of grains side by side is their harmonic mean, 12.1 mₑ. The Fermi level lies 0.212 eV from the edge, inside the gap, where one parabolic band of free electrons would hold 6.97×10¹⁵ per cm³. The density-of-states mass is therefore (1.00×10¹⁷/6.97×10¹⁵)^(2/3) = 5.91 mₑ.

With four different tenths of the k-points left out of the fit, though never the two at the edges, the conductivity mass is 12.08, 12.20, 12.08 and 12.08. Its largest change, 0.14 mₑ, is taken as the error from the sampling.

For electrons at 300 K, BoltzTraP2 returned these densities and conductivities, with σ/τ in 10¹⁶ S/(m s):

| Fermi level into the band (eV) | Electrons per cm³ | xx | xy | xz | yy | yz | zz |
| --- | --- | --- | --- | --- | --- | --- | --- |
| −0.300 | 1.14×10¹⁶ | 0.0020 | 0.0000 | 0.0000 | 0.0000 | 0.0000 | 0.0000 |
| −0.280 | 2.47×10¹⁶ | 0.0044 | 0.0000 | 0.0000 | 0.0001 | 0.0000 | 0.0000 |
| −0.260 | 5.36×10¹⁶ | 0.0095 | 0.0000 | 0.0000 | 0.0002 | 0.0000 | 0.0000 |
| −0.240 | 1.16×10¹⁷ | 0.0205 | 0.0001 | 0.0000 | 0.0005 | 0.0000 | 0.0000 |
| −0.220 | 2.52×10¹⁷ | 0.0445 | 0.0002 | 0.0000 | 0.0010 | 0.0000 | 0.0001 |
| −0.200 | 5.46×10¹⁷ | 0.0964 | 0.0005 | −0.0001 | 0.0022 | 0.0000 | 0.0001 |
| −0.180 | 1.18×10¹⁸ | 0.2089 | 0.0010 | −0.0001 | 0.0048 | −0.0001 | 0.0003 |
| −0.160 | 2.56×10¹⁸ | 0.4524 | 0.0021 | −0.0003 | 0.0105 | −0.0001 | 0.0006 |
| −0.140 | 5.54×10¹⁸ | 0.9788 | 0.0046 | −0.0006 | 0.0226 | −0.0003 | 0.0013 |
| −0.120 | 1.20×10¹⁹ | 2.1129 | 0.0099 | −0.0014 | 0.0489 | −0.0006 | 0.0027 |
| −0.100 | 2.58×10¹⁹ | 4.5396 | 0.0212 | −0.0030 | 0.1052 | −0.0013 | 0.0059 |
| −0.080 | 5.51×10¹⁹ | 9.6559 | 0.0450 | −0.0063 | 0.2243 | −0.0027 | 0.0125 |

Between those rows, the 1.0×10¹⁷ electrons per cm³ of a net doping of 10¹⁷ have this σ/τ, in the same unit:

```
    0.017667     0.000083    -0.000011
    0.000083     0.000408    -0.000005
   -0.000011    -0.000005     0.000023
```

Dividing by ne²/mₑ = 0.2818, also in that unit, gives 1/m in 1/mₑ:

```
    0.06270     0.00029    -0.00004
    0.00029     0.00145    -0.00002
   -0.00004    -0.00002     0.00008
```

Its principal masses are 16 along [1 0 0], over 30 along [0 1 0] and over 30 along (0.00, 0.01, 1.00). The conductivity mass of grains side by side is their harmonic mean, 46.7 mₑ, which says only that the band is flat and its carriers are localised. The Fermi level lies 0.244 eV from the edge, inside the gap, where one parabolic band of free electrons would hold 2.01×10¹⁵ per cm³. The density-of-states mass is therefore (1.00×10¹⁷/2.01×10¹⁵)^(2/3) = 13.5 mₑ.

With four different tenths of the k-points left out of the fit, though never the two at the edges, the conductivity mass is 46.90, 47.27, 46.78 and 46.92. Its largest change, 0.56 mₑ, is taken as the error from the sampling. BoltzTraP2's four fits and sums, for both carriers, took 26 s on 4 CPUs (Intel Xeon).

Hotter carriers reach further from the edge, where a band is no longer a parabola and other valleys begin:

| Carriers | T (K) | Lightest | Middle | Heaviest | Conductivity mass | Density-of-states mass |
| --- | --- | --- | --- | --- | --- | --- |
| holes | 300 | 4.05 | over 30 | over 30 | 12.1 | 5.91 |
| holes | 600 | 7.29 | over 30 | over 30 | 21.6 | 5.48 |
| holes | 900 | 9.82 | over 30 | over 30 | 28.9 | 5.41 |
| electrons | 300 | 15.9 | over 30 | over 30 | over 30 | 13.5 |
| electrons | 600 | 19.8 | over 30 | over 30 | over 30 | 9.62 |
| electrons | 900 | 24.2 | over 30 | over 30 | over 30 | 7.96 |

### The undoped crystal

A band holds carriers as N = 2(m kT/2πħ²)^(3/2) levels at its edge would, with m the density-of-states mass above. Heat then excites nᵢ = √(N_c N_v) exp(−E_g/2kT) of each kind. The gap is 2.863 + 3.529 = 6.392 eV, with the correction from the dielectric-dependent hybrid of r²SCAN, and is kept at its value for atoms at rest. Hybrids differ in how much exact exchange they mix in, and so in the gap. In the calculation of this polymorph's optics, HSE06 widens it by 4.173 − 2.851 = 1.322 eV. That would multiply nᵢ at 300 K by exp((3.529 − 1.322) eV/2kT), which is about 3.5×10¹⁸, and shows how uncertain nᵢ is.

| T (K) | N_c (per cm³) | N_v (per cm³) | E_g/2kT | nᵢ (per cm³) | Fermi level above the valence top (eV) |
| --- | --- | --- | --- | --- | --- |
| 300 | 1.25×10²¹ | 3.60×10²⁰ | 123.62 | 1.38×10⁻³³ | 3.180 |
| 600 | 2.12×10²¹ | 9.11×10²⁰ | 61.81 | 1.99×10⁻⁶ | 3.174 |
| 900 | 2.93×10²¹ | 1.64×10²¹ | 41.21 | 2780 | 3.173 |

### Limits

A mass's error bar is its largest change when a tenth of the k-points is left out of the fit. That covers the sampling alone, and not the functional or the model. No Boltzmann mobility is given for holes. The holes' conductivity mass is over 3 electron masses, so they would go only about an atomic spacing between collisions, and band transport doesn't describe them. No Boltzmann mobility is given for electrons. The electrons' conductivity mass is over 3 electron masses, so they would go only about an atomic spacing between collisions, and band transport doesn't describe them. Whether the crystal can be doped is a question for its defects.

## Thermoelectric transport in BeXe5Cl12 (S17)

The bands are VASP's, in r²SCAN, with a Hubbard U where the polymorph has one.

The values are those of state S17, which stands for the polymorph. The bands, and any rates of scattering, are those of the calculation of the carriers.

### From the bands alone

The Seebeck coefficient S is the mean entropy that a carrier takes with it, over its charge. It depends on how the time between collisions changes with energy, and not on its size, so with few carriers, all of one kind, the bands nearly settle it. Rigid bands are filled to each doping. Two simple models show how much it hangs on the scattering: one time for all carriers, and a rate in proportion to the density of states, as sound waves give. σ/τ is the conductivity for each second of that one time. A mean S is tr(σS)/tr σ, in which each direction counts by its conductivity, so off-diagonal terms can put it outside the three entries shown. The second model's rate can turn the sign of S, which is that model's doing and no prediction. Where heat excites about as many carriers as the doping gives, electrons and holes cancel in S, which then hangs on the gap and on the ratio of their times.

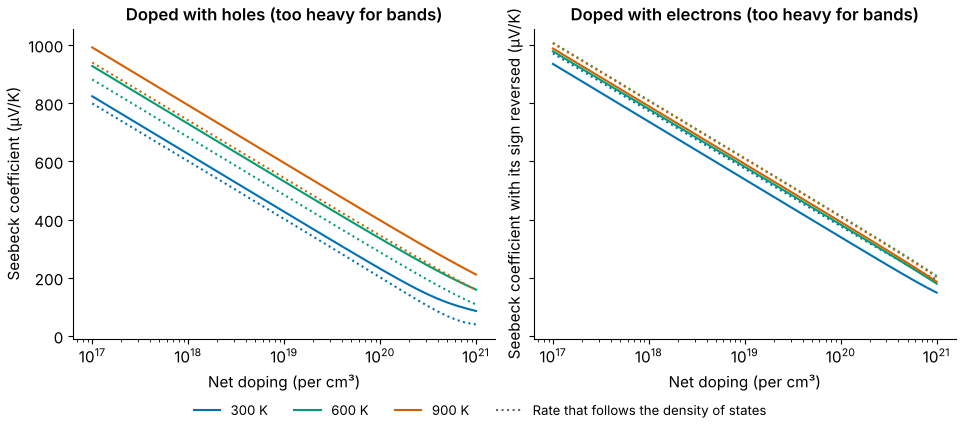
The Seebeck coefficient of BeXe5Cl12 (S17) from its bands alone, for grains side by side. Solid lines give every carrier the same time between collisions, and dotted ones a rate of scattering in proportion to the density of states. Where the carriers are too heavy for bands, the values are only formal.

With holes, which are too heavy for band transport, so that these are formal values, BoltzTraP2's sums give the following, with S in μV/K:

| T (K) | Net doping per cm³ | Fermi level into the band (eV) | S xx | S yy | S zz | Mean S | Mean S in the second model | σ/τ (S/(m s)) |
| --- | --- | --- | --- | --- | --- | --- | --- | --- |
| 300 | 10¹⁷ | −0.212 | +823 | +884 | +897 | +824 | +799 | 2.34×10¹⁴ |
| 300 | 3×10¹⁷ | −0.183 | +729 | +789 | +802 | +729 | +704 | 7.01×10¹⁴ |
| 300 | 10¹⁸ | −0.152 | +625 | +685 | +698 | +625 | +601 | 2.33×10¹⁵ |
| 300 | 3×10¹⁸ | −0.124 | +530 | +591 | +604 | +531 | +506 | 6.99×10¹⁵ |
| 300 | 10¹⁹ | −0.092 | +427 | +488 | +500 | +427 | +402 | 2.32×10¹⁶ |
| 300 | 3×10¹⁹ | −0.063 | +332 | +396 | +406 | +333 | +307 | 6.82×10¹⁶ |
| 300 | 10²⁰ | −0.030 | +231 | +301 | +304 | +231 | +202 | 2.13×10¹⁷ |
| 300 | 3×10²⁰ | +0.005 | +146 | +224 | +218 | +146 | +107 | 5.36×10¹⁷ |
| 300 | 10²¹ | +0.057 | +85 | +142 | +166 | +86 | +40 | 1.19×10¹⁸ |
| 600 | 10¹⁷ | −0.471 | +926 | +983 | +1146 | +927 | +881 | 1.31×10¹⁴ |
| 600 | 3×10¹⁷ | −0.415 | +832 | +888 | +1051 | +833 | +787 | 3.92×10¹⁴ |
| 600 | 10¹⁸ | −0.352 | +728 | +784 | +947 | +729 | +683 | 1.31×10¹⁵ |
| 600 | 3×10¹⁸ | −0.295 | +633 | +690 | +852 | +634 | +588 | 3.91×10¹⁵ |
| 600 | 10¹⁹ | −0.233 | +530 | +586 | +749 | +531 | +485 | 1.30×10¹⁶ |
| 600 | 3×10¹⁹ | −0.176 | +436 | +492 | +655 | +437 | +390 | 3.88×10¹⁶ |
| 600 | 10²⁰ | −0.112 | +334 | +389 | +553 | +335 | +288 | 1.26×10¹⁷ |
| 600 | 3×10²⁰ | −0.051 | +245 | +296 | +464 | +246 | +197 | 3.56×10¹⁷ |
| 600 | 10²¹ | +0.027 | +158 | +196 | +373 | +159 | +108 | 1.01×10¹⁸ |
| 900 | 10¹⁷ | −0.753 | +990 | +1040 | +1198 | +991 | +939 | 9.75×10¹³ |
| 900 | 3×10¹⁷ | −0.667 | +895 | +945 | +1104 | +897 | +845 | 2.92×10¹⁴ |
| 900 | 10¹⁸ | −0.574 | +791 | +842 | +1000 | +793 | +741 | 9.75×10¹⁴ |
| 900 | 3×10¹⁸ | −0.489 | +697 | +747 | +905 | +698 | +646 | 2.92×10¹⁵ |
| 900 | 10¹⁹ | −0.395 | +593 | +643 | +801 | +595 | +543 | 9.74×10¹⁵ |
| 900 | 3×10¹⁹ | −0.310 | +499 | +549 | +707 | +500 | +448 | 2.91×10¹⁶ |
| 900 | 10²⁰ | −0.215 | +396 | +446 | +603 | +398 | +345 | 9.60×10¹⁶ |
| 900 | 3×10²⁰ | −0.126 | +304 | +352 | +507 | +306 | +253 | 2.80×10¹⁷ |
| 900 | 10²¹ | −0.021 | +209 | +253 | +399 | +211 | +159 | 8.56×10¹⁷ |

With four different tenths of the k-points left out of the fit, the mean S at 300 K and 10¹⁹ holes per cm³ is +427.1, +428.1, +427.1 and +427.1.

With electrons, which are too heavy for band transport, so that these are formal values, BoltzTraP2's sums give the following, with S in μV/K:

| T (K) | Net doping per cm³ | Fermi level into the band (eV) | S xx | S yy | S zz | Mean S | Mean S in the second model | σ/τ (S/(m s)) |
| --- | --- | --- | --- | --- | --- | --- | --- | --- |
| 300 | 10¹⁷ | −0.244 | −935 | −929 | −900 | −935 | −971 | 6.03×10¹³ |
| 300 | 3×10¹⁷ | −0.215 | −840 | −834 | −806 | −840 | −877 | 1.81×10¹⁴ |
| 300 | 10¹⁸ | −0.184 | −737 | −730 | −702 | −736 | −773 | 6.03×10¹⁴ |
| 300 | 3×10¹⁸ | −0.156 | −642 | −635 | −607 | −642 | −678 | 1.81×10¹⁵ |
| 300 | 10¹⁹ | −0.125 | −538 | −531 | −503 | −538 | −575 | 6.02×10¹⁵ |
| 300 | 3×10¹⁹ | −0.096 | −444 | −436 | −409 | −443 | −480 | 1.80×10¹⁶ |
| 300 | 10²⁰ | −0.064 | −340 | −331 | −304 | −340 | −377 | 5.94×10¹⁶ |
| 300 | 3×10²⁰ | −0.033 | −246 | −232 | −207 | −246 | −285 | 1.73×10¹⁷ |
| 300 | 10²¹ | +0.008 | −150 | −114 | −96 | −149 | −193 | 5.18×10¹⁷ |
| 600 | 10¹⁷ | −0.515 | −979 | −946 | −958 | −978 | −1008 | 4.85×10¹³ |
| 600 | 3×10¹⁷ | −0.458 | −884 | −852 | −864 | −883 | −913 | 1.46×10¹⁴ |
| 600 | 10¹⁸ | −0.396 | −780 | −748 | −760 | −780 | −809 | 4.85×10¹⁴ |
| 600 | 3×10¹⁸ | −0.339 | −686 | −653 | −665 | −685 | −715 | 1.45×10¹⁵ |
| 600 | 10¹⁹ | −0.277 | −582 | −549 | −561 | −581 | −611 | 4.85×10¹⁵ |
| 600 | 3×10¹⁹ | −0.220 | −487 | −454 | −467 | −487 | −516 | 1.45×10¹⁶ |
| 600 | 10²⁰ | −0.156 | −383 | −350 | −363 | −383 | −412 | 4.82×10¹⁶ |
| 600 | 3×10²⁰ | −0.097 | −288 | −253 | −269 | −287 | −316 | 1.43×10¹⁷ |
| 600 | 10²¹ | −0.023 | −181 | −142 | −169 | −180 | −206 | 4.55×10¹⁷ |
| 900 | 10¹⁷ | −0.798 | −988 | −966 | −987 | −988 | −1006 | 3.95×10¹³ |
| 900 | 3×10¹⁷ | −0.712 | −894 | −871 | −892 | −893 | −911 | 1.18×10¹⁴ |
| 900 | 10¹⁸ | −0.619 | −790 | −767 | −789 | −789 | −807 | 3.94×10¹⁴ |
| 900 | 3×10¹⁸ | −0.534 | −695 | −673 | −694 | −695 | −713 | 1.18×10¹⁵ |
| 900 | 10¹⁹ | −0.440 | −591 | −569 | −590 | −591 | −609 | 3.94×10¹⁵ |
| 900 | 3×10¹⁹ | −0.355 | −497 | −474 | −495 | −496 | −514 | 1.18×10¹⁶ |
| 900 | 10²⁰ | −0.260 | −392 | −370 | −392 | −392 | −410 | 3.92×10¹⁶ |
| 900 | 3×10²⁰ | −0.172 | −296 | −274 | −297 | −296 | −313 | 1.16×10¹⁷ |
| 900 | 10²¹ | −0.067 | −187 | −166 | −193 | −187 | −202 | 3.66×10¹⁷ |

With four different tenths of the k-points left out of the fit, the mean S at 300 K and 10¹⁹ electrons per cm³ is −538.1, −538.7, −538.1 and −538.2.

### Limits

The error bar on a Seebeck coefficient from the bands alone is its largest change when a tenth of the k-points is left out of the fit. That covers the sampling alone, and not the functional or the model. No power factor is given for holes. The holes' conductivity mass is over 3 electron masses, so they would go only about an atomic spacing between collisions, and band transport doesn't describe them. No power factor is given for electrons. The electrons' conductivity mass is over 3 electron masses, so they would go only about an atomic spacing between collisions, and band transport doesn't describe them. The holes are so heavy that they may hop, and the Seebeck coefficient of a band then doesn't apply. The electrons are so heavy that they may hop, and the Seebeck coefficient of a band then doesn't apply. The bands are taken as rigid, and as they are at 0 K. Whether the crystal can be doped so far, or survives these temperatures, isn't decided here.
